# Simulated properties of Ca3Sc2P4O16, polymorph F2

The nominal charges in Ca3Sc2P4O16 are Ca +2, Sc +3, P +5 and O -2. A structure search gave the polymorphs and their orderings their names. “The learned potential” is the interatomic potential of that search. Our DFT code, like VASP, is a plane-wave DFT code. These logs supplement a report on the compound, whose other calculations supply the inputs that aren't derived here.

F2-1, one ordering of polymorph F2, as relaxed in r²SCAN+rVV10 with no U, in fractional coordinates:
P1; a 4.956, b 8.665, c 14.813, α 94.6, β 90.1, γ 92.2
Ca 0.939 0.752 0.012
Ca 0.990 0.968 0.636
Ca 0.461 0.521 0.880
Ca 0.426 0.240 0.513
Ca 0.374 0.462 0.143
Ca 0.921 0.047 0.386
Sc 0.487 0.592 0.646
Sc 0.974 0.114 0.859
Sc 0.999 0.093 0.129
Sc 0.740 0.633 0.329
P 0.959 0.452 0.497
P 0.895 0.408 0.009
P 0.490 0.237 0.736
P 0.008 0.736 0.780
P 0.474 0.954 0.984
P 0.461 0.882 0.504
P 0.160 0.756 0.226
P 0.535 0.232 0.273
O 0.406 0.796 0.589
O 0.175 0.480 0.571
O 0.322 0.165 0.656
O 0.267 0.646 0.763
O 0.676 0.480 0.536
O 0.826 0.318 0.919
O 0.091 0.910 0.793
O 0.579 0.406 0.723
O 0.640 0.004 0.905
O 0.162 0.501 0.004
O 0.747 0.142 0.744
O 0.862 0.676 0.861
O 0.319 0.243 0.823
O 0.835 0.721 0.693
O 0.002 0.551 0.418
O 0.205 0.971 0.490
O 0.915 0.304 0.088
O 0.663 0.979 0.068
O 0.995 0.602 0.202
O 0.804 0.152 0.249
O 0.394 0.782 0.971
O 0.550 0.777 0.423
O 0.581 0.410 0.286
O 0.122 0.870 0.153
O 0.962 0.278 0.466
O 0.685 0.010 0.523
O 0.456 0.713 0.232
O 0.426 0.161 0.357
O 0.030 0.820 0.314
O 0.344 0.207 0.190
O 0.207 0.046 0.996
O 0.675 0.525 0.030
Ca has 5 to 8 O at 2.24–2.76 Å (uncounted ones from 2.70); Sc has 5 or 6 O at 2.02–2.28 Å; P has 4 O at 1.51–1.57 Å.
By those neighbours, the Ca polyhedra share corners and edges with one another and form chains; no two Sc share an anion; no two P share an anion. All the bonds between cations and anions together form a three-dimensional network.

A calculation below may use another cell or other axes, or relax the structure again.

## Charges and bonding of Ca3Sc2P4O16 in polymorph F2

Values are for ordering F2-1 (P1) alone. It stands for 100% of this polymorph's weight at 300 K, which includes any orderings that have no DFT of their own.

Bader's analysis divides space at the surfaces across which the electron density has no gradient, so that each nucleus has a basin. The basins were found in the density of all electrons, rebuilt from the projector-augmented waves, with the weights of Yu and Trinkle in critic2. The smooth valence density was then added up in them, since a grid can't resolve the cusps at the nuclei.

The cell has 50 atoms, and these vectors in Å, which fix the axes x, y and z and all fractional coordinates: a₁ = (4.9558, 0.0052, -0.0069); a₂ = (0.3311, 8.6589, 0.0139); a₃ = (-0.0021, 1.1618, 14.7673). The density is that of r²SCAN+rVV10 in VASP at 600 eV, on a 4×2×1 mesh of k-points, and is tabulated on a grid of 72×128×216 points.

```
       N       E                     dE             d eps       ncg     rms          rms(c)
DAV:   1    -0.538605485200E+03   -0.53861E+03   -0.10437E+01  4416   0.189E+01    0.337E+00
DAV:   2    -0.538549219918E+03    0.56265E-01   -0.95994E-01  4808   0.689E+00    0.273E+00
DAV:   3    -0.538543845382E+03    0.53745E-02   -0.16184E-01  5104   0.187E+00    0.220E+00
DAV:   4    -0.538544606457E+03   -0.76108E-03   -0.24203E-02  4800   0.957E-01    0.327E-01
DAV:   5    -0.538543286523E+03    0.13199E-02   -0.66596E-03  4928   0.470E-01    0.166E-01
DAV:   6    -0.538543386403E+03   -0.99880E-04   -0.24575E-03  4768   0.259E-01    0.806E-02
DAV:   7    -0.538543360794E+03    0.25609E-04   -0.18960E-04  4040   0.774E-02    0.536E-02
DAV:   8    -0.538543339316E+03    0.21478E-04   -0.11833E-04  3696   0.645E-02    0.154E-02
DAV:   9    -0.538543332616E+03    0.66993E-05   -0.14641E-05  2160   0.347E-02
   1 F= -.53854333E+03 E0= -.53854333E+03  d E =-.929157E-44
```

This is critic2's table, with the atoms in order of atomic number. Volumes are in bohr³, each of 0.14818 Å³. The last column has the valence electrons in each basin, and the columns cp, ncp and mult, which label the sites, aren't used. Nor are Pop and Lap, the sums of the whole density and its Laplacian, which the cusps spoil.

```
* Integrated atomic properties
# Integrable properties 1 to 4
# Id   cp   ncp   Name  Z   mult     Volume            Pop             Lap          electrons
  1    1    1      O    8   --   1.10002965E+02  9.54517740E+00  1.31726868E-01  7.52179317E+00
  2    2    2      O    8   --   1.06870644E+02  9.45997022E+00  5.27692578E-02  7.50677223E+00
  3    3    3      O    8   --   1.08345589E+02  9.54866522E+00  1.51747764E-01  7.53622846E+00
  4    4    4      O    8   --   1.06129934E+02  9.53022256E+00 -1.43836259E-01  7.51478066E+00
  5    5    5      O    8   --   1.03225065E+02  9.50403828E+00 -5.27462596E-01  7.52401151E+00
  6    6    6      O    8   --   1.05542425E+02  9.47315467E+00 -2.60681953E-01  7.51460684E+00
  7    7    7      O    8   --   1.03390209E+02  9.45885896E+00 -3.23450022E-01  7.50583141E+00
  8    8    8      O    8   --   1.11885269E+02  9.54457806E+00 -1.50657688E-02  7.52060460E+00
  9    9    9      O    8   --   1.03351473E+02  9.46879439E+00  1.28257495E-01  7.49102379E+00
  10   10   10     O    8   --   9.64350339E+01  9.55423918E+00 -5.08566207E-02  7.54327757E+00
  11   11   11     O    8   --   1.10402000E+02  9.51384228E+00  1.04644305E-01  7.49863684E+00
  12   12   12     O    8   --   1.04193303E+02  9.56208282E+00 -5.00242427E-02  7.53909214E+00
  13   13   13     O    8   --   1.07918133E+02  9.66031906E+00  1.59468361E-03  7.51336722E+00
  14   14   14     O    8   --   1.07590287E+02  9.51998119E+00  4.24262668E-03  7.51751397E+00
  15   15   15     O    8   --   1.23424242E+02  9.47837748E+00 -2.10195928E-02  7.48514714E+00
  16   16   16     O    8   --   9.45626376E+01  9.54477926E+00 -5.88813048E-02  7.53595933E+00
  17   17   17     O    8   --   1.03702265E+02  9.71002996E+00  1.12542617E+00  7.52075012E+00
  18   18   18     O    8   --   1.03653613E+02  9.48896947E+00  4.47775199E-01  7.50499569E+00
  19   19   19     O    8   --   1.04633568E+02  9.50329079E+00 -2.50352642E-01  7.51942063E+00
  20   20   20     O    8   --   1.08264229E+02  9.51472990E+00 -7.74290341E-02  7.50731975E+00
  21   21   21     O    8   --   9.95409614E+01  9.53926932E+00 -4.98134539E-01  7.53333472E+00
  22   22   22     O    8   --   1.13557711E+02  9.45762680E+00  1.45060567E-01  7.49701565E+00
  23   23   23     O    8   --   1.14863238E+02  9.52165516E+00 -4.34347280E-02  7.51925666E+00
  24   24   24     O    8   --   1.03750800E+02  9.54540902E+00  6.80514264E-01  7.52293677E+00
  25   25   25     O    8   --   1.05986818E+02  9.52630992E+00 -4.06024307E-01  7.54839713E+00
  26   26   26     O    8   --   9.42156214E+01  9.55229750E+00  1.38243037E-01  7.54033216E+00
  27   27   27     O    8   --   1.15240850E+02  9.55384166E+00  5.07917533E-02  7.52041622E+00
  28   28   28     O    8   --   1.13972964E+02  9.54091525E+00 -2.47867981E-01  7.54220345E+00
  29   29   29     O    8   --   1.00953205E+02  9.60819594E+00 -2.11537653E-01  7.50223671E+00
  30   30   30     O    8   --   1.04679649E+02  9.51039221E+00  2.84080830E-02  7.51711918E+00
  31   31   31     O    8   --   1.06990371E+02  9.61999817E+00  5.83694459E-02  7.53360155E+00
  32   32   32     O    8   --   9.43800194E+01  9.50236550E+00  1.16050219E-01  7.53812581E+00
  33   33   33     P    15  --   2.05130121E+01  1.11265542E+01  9.81084836E-01  1.24173448E+00
  34   34   34     P    15  --   1.96218066E+01  1.11275096E+01  1.06667844E-01  1.24949292E+00
  35   35   35     P    15  --   2.06059725E+01  1.13030300E+01  1.25414137E-02  1.25604523E+00
  36   36   36     P    15  --   2.03145040E+01  1.08269069E+01  3.93286211E-01  1.24800645E+00
  37   37   37     P    15  --   2.03712035E+01  1.11704727E+01  4.94624482E-01  1.26720913E+00
  38   38   38     P    15  --   2.02425340E+01  1.21866040E+01 -2.34832214E-01  1.25074115E+00
  39   39   39     P    15  --   2.07753329E+01  1.09655373E+01 -5.29588071E-02  1.26238709E+00
  40   40   40     P    15  --   2.09394579E+01  1.09744858E+01  7.70488921E-02  1.25757990E+00
  41   41   41     Ca   20  --   7.95269870E+01  1.76394983E+01  8.24568980E-02  8.36619825E+00
  42   42   42     Ca   20  --   8.40628436E+01  1.79111170E+01  1.14018142E-02  8.34353838E+00
  43   43   43     Ca   20  --   8.10975681E+01  1.90263550E+01 -1.87762756E-01  8.33212680E+00
  44   44   44     Ca   20  --   7.97668176E+01  1.84919063E+01 -1.45249718E-01  8.36460772E+00
  45   45   45     Ca   20  --   8.34262171E+01  2.03267187E+01 -4.84929611E-01  8.35844713E+00
  46   46   46     Ca   20  --   7.92190541E+01  1.79661629E+01  7.45631246E-02  8.35246192E+00
  47   47   47     Sc   21  --   5.67307677E+01  1.82976025E+01  9.21035457E-02  8.79217195E+00
  48   48   48     Sc   21  --   5.86751383E+01  1.81506065E+01  5.14299543E-02  8.80788406E+00
  49   49   49     Sc   21  --   5.73353203E+01  2.25087879E+01 -1.43572169E+00  8.80082918E+00
  50   50   50     Sc   21  --   6.07805177E+01  1.93945694E+01 -1.53167127E-02  8.81242813E+00
------------------------------------------------------------------------------------------------
  Sum                            4.27566015E+03  5.84456803E+02 -1.57153110E-12  3.35999999E+02
```

critic2 took 6.5 s, reading the grids included, with 16 threads (AMD EPYC).

The basins hold 336.000 of the cell's 336 valence electrons, and fill 633.59 of its 633.59 Å³. An atom's charge is the valence count that the calculation gives it, less the electrons N in its basin. Its radius is that of a sphere of the basin's volume.

| Site | Atoms | Fractional position | Valence | N | Charge (e) | Volume (Å³) | Radius (Å) |
| --- | --- | --- | --- | --- | --- | --- | --- |
| Ca1 | 1 | 0.061 0.752 0.988 | 10 | 8.366 | +1.634 | 11.78 | 1.41 |
| Ca2 | 1 | 0.010 0.968 0.364 | 10 | 8.344 | +1.656 | 12.46 | 1.44 |
| Ca3 | 1 | 0.539 0.521 0.120 | 10 | 8.332 | +1.668 | 12.02 | 1.42 |
| Ca4 | 1 | 0.574 0.240 0.486 | 10 | 8.365 | +1.635 | 11.82 | 1.41 |
| Ca5 | 1 | 0.626 0.462 0.857 | 10 | 8.358 | +1.642 | 12.36 | 1.43 |
| Ca6 | 1 | 0.079 0.047 0.614 | 10 | 8.352 | +1.648 | 11.74 | 1.41 |
| Sc1 | 1 | 0.513 0.592 0.354 | 11 | 8.792 | +2.208 | 8.41 | 1.26 |
| Sc2 | 1 | 0.026 0.114 0.141 | 11 | 8.808 | +2.192 | 8.69 | 1.28 |
| Sc3 | 1 | 0.001 0.093 0.871 | 11 | 8.801 | +2.199 | 8.50 | 1.27 |
| Sc4 | 1 | 0.260 0.633 0.671 | 11 | 8.812 | +2.188 | 9.01 | 1.29 |
| P1 | 1 | 0.041 0.452 0.503 | 5 | 1.242 | +3.758 | 3.04 | 0.90 |
| P2 | 1 | 0.105 0.408 0.991 | 5 | 1.250 | +3.750 | 2.91 | 0.89 |
| P3 | 1 | 0.510 0.237 0.264 | 5 | 1.256 | +3.744 | 3.05 | 0.90 |
| P4 | 1 | 0.992 0.736 0.220 | 5 | 1.248 | +3.752 | 3.01 | 0.90 |
| P5 | 1 | 0.526 0.954 0.016 | 5 | 1.267 | +3.733 | 3.02 | 0.90 |
| P6 | 1 | 0.539 0.882 0.496 | 5 | 1.251 | +3.749 | 3.00 | 0.89 |
| P7 | 1 | 0.840 0.756 0.774 | 5 | 1.262 | +3.738 | 3.08 | 0.90 |
| P8 | 1 | 0.465 0.232 0.727 | 5 | 1.258 | +3.742 | 3.10 | 0.90 |
| O1 | 1 | 0.594 0.796 0.411 | 6 | 7.522 | -1.522 | 16.30 | 1.57 |
| O2 | 1 | 0.825 0.480 0.429 | 6 | 7.507 | -1.507 | 15.84 | 1.56 |
| O3 | 1 | 0.678 0.165 0.344 | 6 | 7.536 | -1.536 | 16.06 | 1.56 |
| O4 | 1 | 0.733 0.646 0.237 | 6 | 7.515 | -1.515 | 15.73 | 1.55 |
| O5 | 1 | 0.324 0.480 0.464 | 6 | 7.524 | -1.524 | 15.30 | 1.54 |
| O6 | 1 | 0.174 0.318 0.081 | 6 | 7.515 | -1.515 | 15.64 | 1.55 |
| O7 | 1 | 0.909 0.910 0.207 | 6 | 7.506 | -1.506 | 15.32 | 1.54 |
| O8 | 1 | 0.421 0.406 0.277 | 6 | 7.521 | -1.521 | 16.58 | 1.58 |
| O9 | 1 | 0.360 0.004 0.095 | 6 | 7.491 | -1.491 | 15.32 | 1.54 |
| O10 | 1 | 0.838 0.501 0.996 | 6 | 7.543 | -1.543 | 14.29 | 1.51 |
| O11 | 1 | 0.253 0.142 0.256 | 6 | 7.499 | -1.499 | 16.36 | 1.57 |
| O12 | 1 | 0.138 0.676 0.139 | 6 | 7.539 | -1.539 | 15.44 | 1.54 |
| O13 | 1 | 0.681 0.243 0.177 | 6 | 7.513 | -1.513 | 15.99 | 1.56 |
| O14 | 1 | 0.165 0.721 0.307 | 6 | 7.518 | -1.518 | 15.94 | 1.56 |
| O15 | 1 | 0.998 0.551 0.582 | 6 | 7.485 | -1.485 | 18.29 | 1.63 |
| O16 | 1 | 0.795 0.971 0.510 | 6 | 7.536 | -1.536 | 14.01 | 1.50 |
| O17 | 1 | 0.085 0.304 0.912 | 6 | 7.521 | -1.521 | 15.37 | 1.54 |
| O18 | 1 | 0.337 0.979 0.932 | 6 | 7.505 | -1.505 | 15.36 | 1.54 |
| O19 | 1 | 0.005 0.602 0.798 | 6 | 7.519 | -1.519 | 15.51 | 1.55 |
| O20 | 1 | 0.196 0.152 0.751 | 6 | 7.507 | -1.507 | 16.04 | 1.56 |
| O21 | 1 | 0.606 0.782 0.029 | 6 | 7.533 | -1.533 | 14.75 | 1.52 |
| O22 | 1 | 0.450 0.777 0.577 | 6 | 7.497 | -1.497 | 16.83 | 1.59 |
| O23 | 1 | 0.419 0.410 0.714 | 6 | 7.519 | -1.519 | 17.02 | 1.60 |
| O24 | 1 | 0.878 0.870 0.847 | 6 | 7.523 | -1.523 | 15.37 | 1.54 |
| O25 | 1 | 0.038 0.278 0.533 | 6 | 7.548 | -1.548 | 15.71 | 1.55 |
| O26 | 1 | 0.315 0.010 0.477 | 6 | 7.540 | -1.540 | 13.96 | 1.49 |
| O27 | 1 | 0.544 0.713 0.768 | 6 | 7.520 | -1.520 | 17.08 | 1.60 |
| O28 | 1 | 0.574 0.161 0.643 | 6 | 7.542 | -1.542 | 16.89 | 1.59 |
| O29 | 1 | 0.970 0.820 0.686 | 6 | 7.502 | -1.502 | 14.96 | 1.53 |
| O30 | 1 | 0.656 0.207 0.810 | 6 | 7.517 | -1.517 | 15.51 | 1.55 |
| O31 | 1 | 0.793 0.046 0.004 | 6 | 7.534 | -1.534 | 15.85 | 1.56 |
| O32 | 1 | 0.325 0.525 0.970 | 6 | 7.538 | -1.538 | 13.99 | 1.49 |

For an error bar the charges were found again in r²SCAN with lighter settings: 500 eV, a 2×1×1 mesh, a grid of 60×108×180 points and no rVV10.

```
* Integrated atomic properties
# Integrable properties 1 to 4
# Id   cp   ncp   Name  Z   mult     Volume            Pop             Lap          electrons
  1    1    1      O    8   --   1.09996511E+02  9.56837346E+00  2.20291334E-01  7.51888027E+00
  2    2    2      O    8   --   1.06641524E+02  9.47478372E+00  3.22347022E-02  7.50244530E+00
  3    3    3      O    8   --   1.08119619E+02  9.59629276E+00 -1.02953895E-03  7.53103034E+00
  4    4    4      O    8   --   1.06214388E+02  9.49355410E+00  6.34630130E-03  7.51079665E+00
  5    5    5      O    8   --   1.03191951E+02  9.45061542E+00 -2.11580185E-02  7.52033021E+00
  6    6    6      O    8   --   1.05409897E+02  9.40840460E+00  1.37185590E-01  7.50999659E+00
  7    7    7      O    8   --   1.03388575E+02  9.43294398E+00 -7.54019879E-02  7.50302428E+00
  8    8    8      O    8   --   1.11806062E+02  9.57109853E+00 -1.62455345E-01  7.51749300E+00
  9    9    9      O    8   --   1.03299932E+02  9.43784925E+00  5.86138421E-02  7.48676020E+00
  10   10   10     O    8   --   9.62856205E+01  9.53014747E+00  7.70434057E-02  7.53885630E+00
  11   11   11     O    8   --   1.10199490E+02  9.52428536E+00 -8.12014990E-03  7.49432678E+00
  12   12   12     O    8   --   1.03964247E+02  9.66407652E+00  1.49995876E-01  7.53425325E+00
  13   13   13     O    8   --   1.07741727E+02  9.60983974E+00  5.10736171E-02  7.50936450E+00
  14   14   14     O    8   --   1.07434267E+02  9.56889744E+00 -1.36596093E-01  7.51322618E+00
  15   15   15     O    8   --   1.23210262E+02  9.47260587E+00 -2.81095923E-02  7.48045269E+00
  16   16   16     O    8   --   9.43566045E+01  9.56658713E+00  9.66898530E-02  7.53127929E+00
  17   17   17     O    8   --   1.03782713E+02  9.73976497E+00 -6.51198230E-01  7.51724698E+00
  18   18   18     O    8   --   1.03471126E+02  9.47438368E+00 -7.96837145E-02  7.50053449E+00
  19   19   19     O    8   --   1.04566682E+02  9.50504783E+00  3.22932186E-01  7.51507602E+00
  20   20   20     O    8   --   1.08086241E+02  9.50398721E+00  7.37899670E-01  7.50365067E+00
  21   21   21     O    8   --   9.95437604E+01  9.46241775E+00 -7.77788257E-02  7.52824847E+00
  22   22   22     O    8   --   1.13539254E+02  9.97923407E+00  9.04278783E-02  7.49264419E+00
  23   23   23     O    8   --   1.14792600E+02  9.47866066E+00 -1.30807938E-02  7.51554111E+00
  24   24   24     O    8   --   1.03738477E+02  9.47356792E+00  2.60894387E-01  7.51919906E+00
  25   25   25     O    8   --   1.05959888E+02  9.70354266E+00  1.77176169E-01  7.54406679E+00
  26   26   26     O    8   --   9.40456286E+01  9.77882566E+00 -8.30313899E-02  7.53585029E+00
  27   27   27     O    8   --   1.14983871E+02  9.55518933E+00 -6.42893561E-02  7.51699541E+00
  28   28   28     O    8   --   1.13711291E+02  9.46188532E+00  5.28183971E-01  7.53653799E+00
  29   29   29     O    8   --   1.00873583E+02  9.42482415E+00 -2.59190838E-02  7.49857032E+00
  30   30   30     O    8   --   1.04443976E+02  9.45599525E+00  4.17506578E-01  7.51276454E+00
  31   31   31     O    8   --   1.06887916E+02  9.49881434E+00  1.01780878E-01  7.53002964E+00
  32   32   32     O    8   --   9.41665718E+01  9.44482952E+00 -1.73090104E-02  7.53316623E+00
  33   33   33     P    15  --   2.07705863E+01  1.05953699E+01 -6.60928414E-02  1.25881897E+00
  34   34   34     P    15  --   1.98745644E+01  1.10550816E+01 -5.20360832E-02  1.26709336E+00
  35   35   35     P    15  --   2.08601994E+01  1.05220056E+01  1.90302019E-01  1.27255955E+00
  36   36   36     P    15  --   2.05673701E+01  1.05041085E+01  4.96048123E-02  1.26411828E+00
  37   37   37     P    15  --   2.06428578E+01  1.12076596E+01  1.12644581E-01  1.28553569E+00
  38   38   38     P    15  --   2.04964125E+01  1.07415328E+01 -3.20743497E-02  1.26779573E+00
  39   39   39     P    15  --   2.10498649E+01  1.06060198E+01  2.10116689E-01  1.27920730E+00
  40   40   40     P    15  --   2.12146590E+01  1.38476464E+01 -2.13205440E+00  1.27445703E+00
  41   41   41     Ca   20  --   7.97706863E+01  1.79528857E+01 -3.86772231E-01  8.36630940E+00
  42   42   42     Ca   20  --   8.42833483E+01  1.71025665E+01  3.16470464E-02  8.34423566E+00
  43   43   43     Ca   20  --   8.13284095E+01  1.72690717E+01 -6.26203049E-02  8.33324280E+00
  44   44   44     Ca   20  --   7.99929392E+01  1.74145464E+01  1.21935444E-01  8.36545180E+00
  45   45   45     Ca   20  --   8.35897733E+01  1.77150524E+01  1.22590265E-01  8.35853840E+00
  46   46   46     Ca   20  --   7.93513892E+01  1.76337638E+01 -1.13852848E-03  8.35186211E+00
  47   47   47     Sc   21  --   5.68230865E+01  1.91286011E+01 -2.51718253E-01  8.79018023E+00
  48   48   48     Sc   21  --   5.88003307E+01  1.77723418E+01 -4.80560150E-02  8.80703232E+00
  49   49   49     Sc   21  --   5.74470479E+01  2.19111946E+01  2.77399673E-02  8.79961020E+00
  50   50   50     Sc   21  --   6.09423701E+01  1.76389000E+01  1.44867074E-01  8.81131314E+00
------------------------------------------------------------------------------------------------
  Sum                            4.27566015E+03  5.75929674E+02 -4.24987823E-12  3.36000000E+02
```

critic2 took 3.3 s, reading the grids included, with 16 threads (AMD EPYC).

Then they were found with those settings in the hybrid HSE06.

```
       N       E                     dE             d eps       ncg     rms          rms(c)
DAV:   1    -0.515834359220E+03   -0.51583E+03   -0.46506E+00  1264   0.135E+01    0.257E+00
DAV:   2    -0.515881643118E+03   -0.47284E-01   -0.40513E-01  1504   0.387E+00    0.265E+00
DAV:   3    -0.515869355739E+03    0.12287E-01   -0.53001E-02  1416   0.991E-01    0.211E+00
DAV:   4    -0.515863604076E+03    0.57517E-02   -0.98066E-03  1024   0.525E-01    0.159E+00
DAV:   5    -0.515861368474E+03    0.22356E-02   -0.28768E-03   656   0.343E-01    0.118E+00
DAV:   6    -0.515860607053E+03    0.76142E-03   -0.36017E-03   720   0.338E-01    0.863E-01
DAV:   7    -0.515860322863E+03    0.28419E-03   -0.93696E-04   528   0.285E-01    0.644E-01
DAV:   8    -0.515860211086E+03    0.11178E-03   -0.88241E-04   496   0.289E-01    0.480E-01
DAV:   9    -0.515860195915E+03    0.15172E-04   -0.78466E-04   480   0.279E-01    0.356E-01
DAV:  10    -0.515860224832E+03   -0.28917E-04   -0.69703E-04   480   0.262E-01    0.263E-01
DAV:  11    -0.515860266655E+03   -0.41823E-04   -0.57488E-04   480   0.247E-01    0.194E-01
DAV:  12    -0.515860307991E+03   -0.41337E-04   -0.46758E-04   480   0.219E-01    0.143E-01
DAV:  13    -0.515860343730E+03   -0.35738E-04   -0.36854E-04   480   0.200E-01    0.105E-01
DAV:  14    -0.515860372017E+03   -0.28287E-04   -0.28572E-04   480   0.173E-01
   1 F= -.51586037E+03 E0= -.51586037E+03  d E =-.362111E-36
```

```
* Integrated atomic properties
# Integrable properties 1 to 4
# Id   cp   ncp   Name  Z   mult     Volume            Pop             Lap          electrons
  1    1    1      O    8   --   1.10084397E+02  9.57441208E+00  2.03433134E-01  7.52460151E+00
  2    2    2      O    8   --   1.06747268E+02  9.48193516E+00  3.06455621E-02  7.50930764E+00
  3    3    3      O    8   --   1.08124159E+02  9.59913919E+00  1.07617026E-03  7.53365569E+00
  4    4    4      O    8   --   1.06295235E+02  9.49996816E+00  1.06356451E-02  7.51691632E+00
  5    5    5      O    8   --   1.03247937E+02  9.45747108E+00 -2.73973830E-02  7.52693768E+00
  6    6    6      O    8   --   1.05494213E+02  9.41373022E+00  1.36826073E-01  7.51504870E+00
  7    7    7      O    8   --   1.03535799E+02  9.44059376E+00 -7.60288641E-02  7.51019215E+00
  8    8    8      O    8   --   1.11985472E+02  9.57755486E+00 -1.78513882E-01  7.52363474E+00
  9    9    9      O    8   --   1.03421332E+02  9.44632615E+00  5.49578154E-02  7.49480882E+00
  10   10   10     O    8   --   9.63181616E+01  9.53317569E+00  6.96092133E-02  7.54181546E+00
  11   11   11     O    8   --   1.10334857E+02  9.53257695E+00 -6.65837188E-03  7.50219180E+00
  12   12   12     O    8   --   1.03978459E+02  9.66669473E+00  1.40512267E-01  7.53674120E+00
  13   13   13     O    8   --   1.07846331E+02  9.61668748E+00  5.07400463E-02  7.51594679E+00
  14   14   14     O    8   --   1.07529460E+02  9.57511351E+00 -1.31695613E-01  7.51914433E+00
  15   15   15     O    8   --   1.23616333E+02  9.48215179E+00 -2.58088825E-02  7.48989931E+00
  16   16   16     O    8   --   9.43897423E+01  9.57025744E+00  9.74286218E-02  7.53472514E+00
  17   17   17     O    8   --   1.03864355E+02  9.74668683E+00 -7.00775528E-01  7.52411083E+00
  18   18   18     O    8   --   1.03587826E+02  9.48316806E+00 -7.03149526E-02  7.50913411E+00
  19   19   19     O    8   --   1.04671952E+02  9.51112940E+00  3.29709992E-01  7.52122585E+00
  20   20   20     O    8   --   1.08239432E+02  9.51120329E+00  7.04807300E-01  7.51105413E+00
  21   21   21     O    8   --   9.96086156E+01  9.46602732E+00 -5.14083716E-02  7.53174096E+00
  22   22   22     O    8   --   1.13677784E+02  9.98744863E+00  9.37213166E-02  7.50077946E+00
  23   23   23     O    8   --   1.14955978E+02  9.48526454E+00  1.17892343E-02  7.52235833E+00
  24   24   24     O    8   --   1.03770022E+02  9.47898930E+00  2.05768643E-01  7.52476202E+00
  25   25   25     O    8   --   1.06015928E+02  9.70734501E+00  1.78078183E-01  7.54784559E+00
  26   26   26     O    8   --   9.40509933E+01  9.78227808E+00 -7.76602806E-02  7.53909106E+00
  27   27   27     O    8   --   1.15216320E+02  9.56056551E+00 -5.15723010E-02  7.52271388E+00
  28   28   28     O    8   --   1.13812340E+02  9.46397787E+00  5.23183556E-01  7.53881542E+00
  29   29   29     O    8   --   1.00884405E+02  9.43106515E+00 -2.90687064E-02  7.50485762E+00
  30   30   30     O    8   --   1.04509995E+02  9.46260804E+00  3.99213151E-01  7.51951227E+00
  31   31   31     O    8   --   1.07113210E+02  9.50620173E+00  1.06179859E-01  7.53721215E+00
  32   32   32     O    8   --   9.41834354E+01  9.44797490E+00 -1.94679452E-02  7.53617868E+00
  33   33   33     P    15  --   2.08117275E+01  1.06078145E+01 -7.32474203E-02  1.27122759E+00
  34   34   34     P    15  --   1.99385916E+01  1.10681748E+01 -5.21784175E-02  1.28014378E+00
  35   35   35     P    15  --   2.09041406E+01  1.05342366E+01  1.87194336E-01  1.28476723E+00
  36   36   36     P    15  --   2.06167399E+01  1.05166008E+01  4.95679864E-02  1.27656269E+00
  37   37   37     P    15  --   2.06755843E+01  1.12187913E+01  1.02750021E-01  1.29670610E+00
  38   38   38     P    15  --   2.05408911E+01  1.07539810E+01 -2.73868942E-02  1.28018517E+00
  39   39   39     P    15  --   2.10738599E+01  1.06176190E+01  2.13450084E-01  1.29085696E+00
  40   40   40     P    15  --   2.12508688E+01  1.38594522E+01 -2.13147050E+00  1.28615341E+00
  41   41   41     Ca   20  --   7.95128175E+01  1.79357471E+01 -3.88900691E-01  8.34958448E+00
  42   42   42     Ca   20  --   8.40406074E+01  1.70867993E+01  3.12072035E-02  8.32872712E+00
  43   43   43     Ca   20  --   8.10923681E+01  1.72538393E+01 -6.18246045E-02  8.31831130E+00
  44   44   44     Ca   20  --   7.97332487E+01  1.73977783E+01  1.06091724E-01  8.34892729E+00
  45   45   45     Ca   20  --   8.33213200E+01  1.76978927E+01  1.20897866E-01  8.34207116E+00
  46   46   46     Ca   20  --   7.91138302E+01  1.76185300E+01  6.88586693E-03  8.33698109E+00
  47   47   47     Sc   21  --   5.63428645E+01  1.90833544E+01 -2.24879931E-01  8.74532200E+00
  48   48   48     Sc   21  --   5.83000086E+01  1.77248967E+01 -4.80320054E-02  8.76026667E+00
  49   49   49     Sc   21  --   5.69457405E+01  2.18645327E+01  1.29195504E-01  8.75348945E+00
  50   50   50     Sc   21  --   6.03331975E+01  1.75894713E+01  1.58735172E-01  8.76275686E+00
------------------------------------------------------------------------------------------------
  Sum                            4.27566015E+03  5.75929234E+02 -1.43079992E-12  3.36000000E+02
```

The error bar is the root of the sum of the squares of the two changes in each element's mean. It covers the settings and the choice between these two functionals, and not the choice of how to divide space.

| Element | First run (e) | Lighter settings (e) | HSE06 (e) | ± |
| --- | --- | --- | --- | --- |
| Ca | +1.647 | +1.647 | +1.663 | 0.016 |
| Sc | +2.197 | +2.198 | +2.245 | 0.047 |
| P | +3.746 | +3.729 | +3.717 | 0.021 |
| O | -1.520 | -1.516 | -1.521 | 0.007 |

Hirshfeld's rule divides space otherwise. It shares the density at each point among the atoms in proportion to their free, neutral densities, and usually gives smaller charges. Here it was applied to the smooth valence density of the first run.

```
* Integrated atomic properties
# Integrable properties 1 to 4
# Id   cp   ncp   Name  Z   mult     Volume            Pop             Lap          electrons
  1    1    1      O    8   --   5.85368090E+01  8.29300634E+00 -2.80622534E+00  6.26210135E+00
  2    2    2      O    8   --   5.89871961E+01  8.23117996E+00 -2.73747654E+00  6.27009850E+00
  3    3    3      O    8   --   5.86356902E+01  8.30017795E+00 -2.78416066E+00  6.27988221E+00
  4    4    4      O    8   --   5.73603347E+01  8.29699688E+00 -2.80559853E+00  6.27414785E+00
  5    5    5      O    8   --   5.63268215E+01  8.26604547E+00 -2.78607843E+00  6.27844391E+00
  6    6    6      O    8   --   5.79474828E+01  8.22139387E+00 -2.76891906E+00  6.25475501E+00
  7    7    7      O    8   --   5.81235831E+01  8.23239904E+00 -2.77387818E+00  6.27223357E+00
  8    8    8      O    8   --   6.02259638E+01  8.30449473E+00 -2.78508066E+00  6.27312647E+00
  9    9    9      O    8   --   5.93026350E+01  8.25822745E+00 -2.64337629E+00  6.27183342E+00
  10   10   10     O    8   --   5.41391607E+01  8.28294184E+00 -2.84200137E+00  6.26453051E+00
  11   11   11     O    8   --   5.89879836E+01  8.29085090E+00 -2.78858433E+00  6.26871870E+00
  12   12   12     O    8   --   5.76154565E+01  8.29994825E+00 -2.81723176E+00  6.26889622E+00
  13   13   13     O    8   --   5.90349445E+01  8.42919157E+00 -2.79453083E+00  6.27516514E+00
  14   14   14     O    8   --   5.82425772E+01  8.28046216E+00 -2.80646157E+00  6.27081570E+00
  15   15   15     O    8   --   6.59917374E+01  8.28623072E+00 -2.58922885E+00  6.28497183E+00
  16   16   16     O    8   --   5.41260054E+01  8.28658598E+00 -2.82071303E+00  6.27011890E+00
  17   17   17     O    8   --   5.65198282E+01  8.45227711E+00 -2.86272298E+00  6.25544410E+00
  18   18   18     O    8   --   5.89104376E+01  8.26886227E+00 -2.75127466E+00  6.27809598E+00
  19   19   19     O    8   --   5.81818969E+01  8.24977017E+00 -2.80893679E+00  6.25925697E+00
  20   20   20     O    8   --   5.81368246E+01  8.28812335E+00 -2.78972772E+00  6.27376612E+00
  21   21   21     O    8   --   5.71555099E+01  8.27933419E+00 -2.78908295E+00  6.26550801E+00
  22   22   22     O    8   --   6.10074990E+01  8.23356120E+00 -2.70476784E+00  6.26504760E+00
  23   23   23     O    8   --   6.00639784E+01  8.28285762E+00 -2.80230022E+00  6.27330574E+00
  24   24   24     O    8   --   5.68072382E+01  8.29502940E+00 -2.83472298E+00  6.26510793E+00
  25   25   25     O    8   --   5.70851962E+01  8.26010293E+00 -2.84425660E+00  6.27477728E+00
  26   26   26     O    8   --   5.39117794E+01  8.29399774E+00 -2.86084106E+00  6.27526968E+00
  27   27   27     O    8   --   6.12906272E+01  8.30423220E+00 -2.76969647E+00  6.26307261E+00
  28   28   28     O    8   --   6.01528666E+01  8.26327692E+00 -2.82258177E+00  6.25653393E+00
  29   29   29     O    8   --   5.71563091E+01  8.37830697E+00 -2.76428849E+00  6.26480005E+00
  30   30   30     O    8   --   5.73446761E+01  8.27591059E+00 -2.79776262E+00  6.27555731E+00
  31   31   31     O    8   --   5.72793920E+01  8.34648510E+00 -2.93959239E+00  6.25410127E+00
  32   32   32     O    8   --   5.41928451E+01  8.23926737E+00 -2.82227715E+00  6.26781997E+00
  33   33   33     P    15  --   1.06412329E+02  1.43874388E+01  5.69680812E+00  4.54557714E+00
  34   34   34     P    15  --   9.44998441E+01  1.43947029E+01  5.59305005E+00  4.56328461E+00
  35   35   35     P    15  --   1.04195068E+02  1.45323495E+01  5.69299491E+00  4.52694912E+00
  36   36   36     P    15  --   1.02137465E+02  1.40595376E+01  5.70077831E+00  4.52322195E+00
  37   37   37     P    15  --   9.87503926E+01  1.44168765E+01  5.69615353E+00  4.55568285E+00
  38   38   38     P    15  --   9.95027338E+01  1.54291147E+01  5.60328542E+00  4.53736027E+00
  39   39   39     P    15  --   1.02042339E+02  1.42047444E+01  5.63477544E+00  4.54554732E+00
  40   40   40     P    15  --   1.05592110E+02  1.42006704E+01  5.67030326E+00  4.52579061E+00
  41   41   41     Ca   20  --   1.50182278E+02  1.88995683E+01  4.07776242E+00  9.61305671E+00
  42   42   42     Ca   20  --   1.74645064E+02  1.91376249E+01  4.01008423E+00  9.55931098E+00
  43   43   43     Ca   20  --   1.65827564E+02  2.02935616E+01  4.18849668E+00  9.58858736E+00
  44   44   44     Ca   20  --   1.58536255E+02  1.97387908E+01  4.02125969E+00  9.59932542E+00
  45   45   45     Ca   20  --   1.67948673E+02  2.15521051E+01  3.96154000E+00  9.57122871E+00
  46   46   46     Ca   20  --   1.65291669E+02  1.92286740E+01  4.13620598E+00  9.60535474E+00
  47   47   47     Sc   21  --   1.55319915E+02  1.99030364E+01  4.99458388E+00  1.03882921E+01
  48   48   48     Sc   21  --   1.51225468E+02  1.97440999E+01  4.94224445E+00  1.03914676E+01
  49   49   49     Sc   21  --   1.50119297E+02  2.41068754E+01  4.89475808E+00  1.03898353E+01
  50   50   50     Sc   21  --   1.64650401E+02  2.09555033E+01  4.79929366E+00  1.03628223E+01
------------------------------------------------------------------------------------------------
  Sum                            4.27566015E+03  5.84456803E+02  2.83995050E-11  3.35999999E+02
```

critic2 took 17.2 s, reading the grids included, with 16 threads (AMD EPYC).

| Element | Valence | Mean N | Hirshfeld charge (e) | Bader charge (e) |
| --- | --- | --- | --- | --- |
| Ca | 10 | 9.589 | +0.411 | +1.647 |
| Sc | 11 | 10.383 | +0.617 | +2.197 |
| P | 5 | 4.540 | +0.460 | +3.746 |
| O | 6 | 6.269 | -0.269 | -1.520 |

The nominal charges are oxidation states that were assumed with the composition, and not calculated, so they need not be this structure's. Against them the mean Bader charges are Ca +1.65 for +2 (82%), Sc +2.20 for +3 (73%), P +3.75 for +5 (75%) and O -1.52 for -2 (76%).

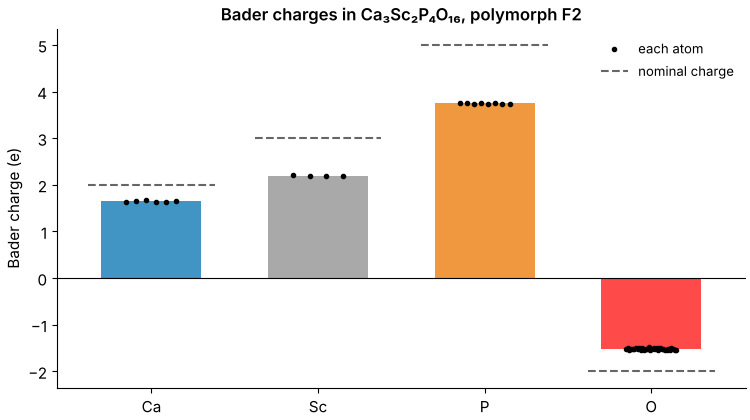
The Bader charge of each atom (dots) and each element's mean (bars), with the assumed nominal charges (dashed).

Neighbours are pairs with no third atom in the sphere that they span, and within 1.2 times either atom's nearest distance, with each distance scaled by the two covalent radii. A contact with under a fifth of the density of the densest one between the same elements is left out, as is one whose line dips twice. Along each pair's straight line the density of all electrons was interpolated, and its least value found. That lies close to the bond critical point of an unbent bond. It is low where closed shells touch, and higher where electrons are shared. Its place divides the distance into two radii.

| Pair | Distance (Å) | In the cell | Least density (e/Å³) | First radius (Å) | Second radius (Å) |
| --- | --- | --- | --- | --- | --- |
| P5–O9 | 1.514 | 1 | 1.577 | 0.62 | 0.89 |
| P2–O6 | 1.519 | 1 | 1.564 | 0.61 | 0.91 |
| P4–O12 | 1.522 | 1 | 1.559 | 0.61 | 0.91 |
| P8–O28 | 1.522 | 1 | 1.571 | 0.61 | 0.91 |
| P1–O2 | 1.525 | 1 | 1.531 | 0.61 | 0.91 |
| P3–O3 | 1.527 | 1 | 1.545 | 0.61 | 0.92 |
| P5–O21 | 1.527 | 1 | 1.555 | 0.61 | 0.92 |
| P6–O16 | 1.528 | 1 | 1.546 | 0.61 | 0.92 |
| P2–O10 | 1.529 | 1 | 1.551 | 0.61 | 0.92 |
| P6–O22 | 1.529 | 1 | 1.512 | 0.61 | 0.92 |
| P1–O15 | 1.530 | 1 | 1.529 | 0.61 | 0.92 |
| P7–O29 | 1.532 | 1 | 1.528 | 0.61 | 0.92 |
| P7–O27 | 1.532 | 1 | 1.522 | 0.61 | 0.92 |
| P2–O17 | 1.533 | 1 | 1.506 | 0.61 | 0.92 |
| P2–O32 | 1.533 | 1 | 1.536 | 0.61 | 0.92 |
| P1–O5 | 1.534 | 1 | 1.512 | 0.61 | 0.92 |
| P6–O1 | 1.536 | 1 | 1.504 | 0.61 | 0.92 |
| P7–O24 | 1.537 | 1 | 1.495 | 0.61 | 0.92 |
| P1–O25 | 1.538 | 1 | 1.508 | 0.62 | 0.92 |
| P4–O4 | 1.538 | 1 | 1.501 | 0.62 | 0.92 |
| P3–O8 | 1.541 | 1 | 1.492 | 0.62 | 0.92 |
| P4–O14 | 1.542 | 1 | 1.492 | 0.62 | 0.93 |
| P8–O30 | 1.544 | 1 | 1.475 | 0.62 | 0.93 |
| P3–O13 | 1.547 | 1 | 1.474 | 0.62 | 0.93 |
| P6–O26 | 1.547 | 1 | 1.487 | 0.62 | 0.93 |
| P4–O7 | 1.549 | 1 | 1.463 | 0.62 | 0.93 |
| P8–O23 | 1.549 | 1 | 1.457 | 0.62 | 0.93 |
| P7–O19 | 1.550 | 1 | 1.488 | 0.62 | 0.93 |
| P8–O20 | 1.551 | 1 | 1.455 | 0.62 | 0.93 |
| P3–O11 | 1.553 | 1 | 1.449 | 0.62 | 0.93 |
| P5–O18 | 1.554 | 1 | 1.442 | 0.62 | 0.93 |
| P5–O31 | 1.574 | 1 | 1.391 | 0.63 | 0.94 |
| Sc2–O9 | 2.019 | 1 | 0.569 | 1.01 | 1.01 |
| Sc4–O15 | 2.030 | 1 | 0.573 | 1.01 | 1.01 |
| Sc3–O17 | 2.035 | 1 | 0.546 | 1.02 | 1.02 |
| Sc4–O22 | 2.042 | 1 | 0.523 | 1.02 | 1.02 |
| Sc2–O7 | 2.051 | 1 | 0.533 | 1.03 | 1.03 |
| Sc1–O2 | 2.066 | 1 | 0.499 | 1.03 | 1.03 |
| Sc3–O20 | 2.066 | 1 | 0.518 | 1.03 | 1.03 |
| Sc1–O5 | 2.069 | 1 | 0.505 | 1.03 | 1.03 |
| Sc3–O18 | 2.073 | 1 | 0.499 | 1.04 | 1.04 |
| Sc1–O1 | 2.075 | 1 | 0.499 | 1.04 | 1.04 |
| Sc2–O11 | 2.078 | 1 | 0.511 | 1.04 | 1.04 |
| Sc2–O6 | 2.078 | 1 | 0.500 | 1.04 | 1.04 |
| Sc1–O4 | 2.086 | 1 | 0.491 | 1.04 | 1.04 |
| Sc2–O13 | 2.100 | 1 | 0.477 | 1.05 | 1.05 |
| Sc3–O24 | 2.103 | 1 | 0.459 | 1.05 | 1.05 |
| Sc1–O14 | 2.104 | 1 | 0.463 | 1.05 | 1.05 |
| Sc3–O30 | 2.104 | 1 | 0.457 | 1.05 | 1.05 |
| Sc1–O8 | 2.110 | 1 | 0.456 | 1.05 | 1.05 |
| Sc4–O23 | 2.111 | 1 | 0.438 | 1.06 | 1.06 |
| Sc4–O29 | 2.144 | 1 | 0.446 | 1.07 | 1.07 |
| Sc4–O27 | 2.183 | 1 | 0.378 | 1.09 | 1.09 |
| Sc3–O31 | 2.239 | 1 | 0.341 | 1.10 | 1.14 |
| Sc4–O19 | 2.277 | 1 | 0.320 | 1.12 | 1.16 |
| Sc2–O31 | 2.452 | 1 | 0.199 | 1.20 | 1.25 |
| Ca6–O16 | 2.238 | 1 | 0.329 | 1.12 | 1.12 |
| Ca6–O29 | 2.248 | 1 | 0.320 | 1.15 | 1.10 |
| Ca6–O25 | 2.249 | 1 | 0.312 | 1.15 | 1.10 |
| Ca4–O3 | 2.308 | 1 | 0.289 | 1.15 | 1.15 |
| Ca1–O12 | 2.311 | 1 | 0.283 | 1.16 | 1.16 |
| Ca2–O26 | 2.313 | 1 | 0.285 | 1.16 | 1.16 |
| Ca2–O3 | 2.323 | 1 | 0.270 | 1.16 | 1.16 |
| Ca5–O32 | 2.328 | 1 | 0.273 | 1.16 | 1.16 |
| Ca3–O4 | 2.333 | 1 | 0.268 | 1.17 | 1.17 |
| Ca1–O21 | 2.347 | 1 | 0.267 | 1.17 | 1.17 |
| Ca1–O32 | 2.349 | 1 | 0.265 | 1.17 | 1.17 |
| Ca5–O10 | 2.364 | 1 | 0.256 | 1.18 | 1.18 |
| Ca6–O20 | 2.364 | 1 | 0.253 | 1.18 | 1.18 |
| Ca4–O28 | 2.366 | 1 | 0.242 | 1.18 | 1.18 |
| Ca5–O30 | 2.371 | 1 | 0.253 | 1.19 | 1.19 |
| Ca3–O10 | 2.374 | 1 | 0.236 | 1.19 | 1.19 |
| Ca4–O5 | 2.379 | 1 | 0.246 | 1.19 | 1.19 |
| Ca3–O12 | 2.383 | 1 | 0.231 | 1.19 | 1.19 |
| Ca6–O26 | 2.383 | 1 | 0.243 | 1.19 | 1.19 |
| Ca1–O24 | 2.400 | 1 | 0.231 | 1.20 | 1.20 |
| Ca5–O19 | 2.402 | 1 | 0.236 | 1.20 | 1.20 |
| Ca2–O16 | 2.422 | 1 | 0.223 | 1.21 | 1.21 |
| Ca4–O26 | 2.430 | 1 | 0.219 | 1.22 | 1.22 |
| Ca5–O23 | 2.442 | 1 | 0.216 | 1.22 | 1.22 |
| Ca4–O25 | 2.443 | 1 | 0.215 | 1.22 | 1.22 |
| Ca2–O11 | 2.459 | 1 | 0.193 | 1.23 | 1.23 |
| Ca3–O32 | 2.460 | 1 | 0.202 | 1.23 | 1.23 |
| Ca2–O14 | 2.461 | 1 | 0.204 | 1.23 | 1.23 |
| Ca1–O10 | 2.470 | 1 | 0.199 | 1.24 | 1.24 |
| Ca2–O7 | 2.471 | 1 | 0.201 | 1.24 | 1.24 |
| Ca5–O27 | 2.472 | 1 | 0.202 | 1.21 | 1.26 |
| Ca1–O18 | 2.525 | 1 | 0.184 | 1.24 | 1.29 |
| Ca3–O8 | 2.533 | 1 | 0.171 | 1.24 | 1.29 |
| Ca4–O16 | 2.538 | 1 | 0.171 | 1.24 | 1.29 |
| Ca4–O2 | 2.554 | 1 | 0.165 | 1.25 | 1.30 |
| Ca3–O13 | 2.563 | 1 | 0.157 | 1.26 | 1.31 |
| Ca3–O21 | 2.566 | 1 | 0.142 | 1.28 | 1.28 |
| Ca2–O1 | 2.654 | 1 | 0.127 | 1.30 | 1.35 |
| Ca3–O6 | 2.670 | 1 | 0.119 | 1.31 | 1.36 |
| Ca5–O17 | 2.696 | 1 | 0.116 | 1.32 | 1.37 |
| Ca4–O25 | 2.761 | 1 | 0.102 | 1.35 | 1.41 |

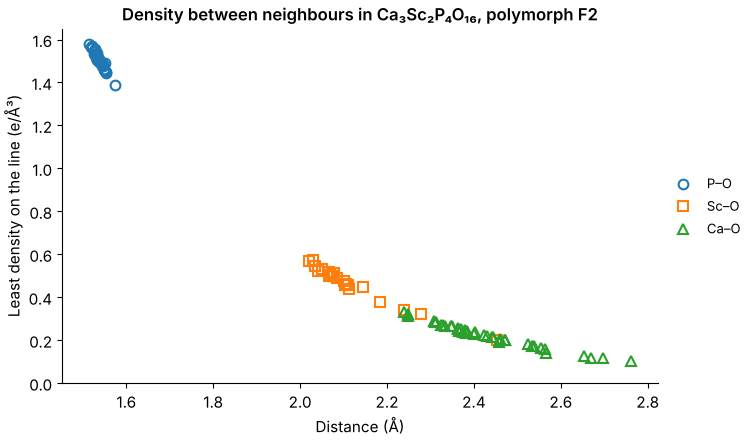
The least electron density on the straight line between each pair of neighbours, against their distance.

This is the density in e/Å³ along the densest contact of each pair of elements, against the share of the way from the first atom to the second.

| Share | P–O, 1.51 Å | Sc–O, 2.03 Å | Ca–O, 2.24 Å |
| --- | --- | --- | --- |
| 0.15 | 44.7 | 11.4 | 8.14 |
| 0.20 | 17.8 | 7.36 | 5.41 |
| 0.25 | 6.87 | 5.19 | 3.74 |
| 0.30 | 3 | 3.16 | 2.21 |
| 0.35 | 1.82 | 1.79 | 1.21 |
| 0.40 | 1.58 | 1.02 | 0.663 |
| 0.45 | 1.66 | 0.671 | 0.407 |
| 0.50 | 1.88 | 0.573 | 0.329 |
| 0.55 | 2.21 | 0.644 | 0.373 |
| 0.60 | 2.66 | 0.868 | 0.53 |
| 0.65 | 3.27 | 1.28 | 0.843 |
| 0.70 | 4.07 | 1.97 | 1.41 |
| 0.75 | 5.04 | 3.04 | 2.36 |
| 0.80 | 6.21 | 4.58 | 3.87 |
| 0.85 | 8.97 | 6.53 | 5.96 |

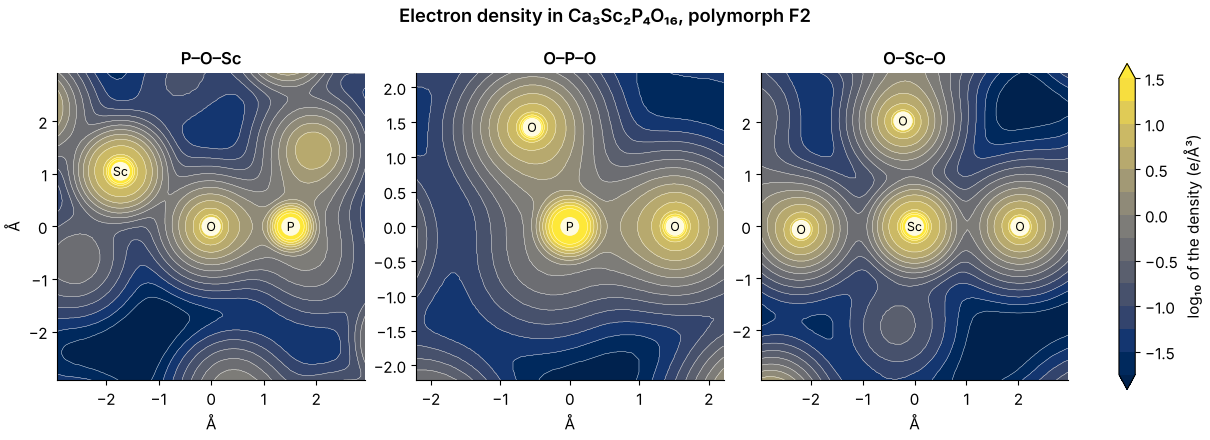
The density of all electrons in planes through P–O–Sc, O–P–O and O–Sc–O, with contours a quarter of a decade apart. Atoms within 0.35 Å of a plane are labelled.

The electron localisation function, ELF, is near 1 where electrons pair, 0.5 in a uniform gas, and near 0 between closed shells. It was found from the smooth valence orbitals on a grid of 30×54×90 points, so it is only qualitative near a nucleus, and means nothing inside the cores. These are its values along the same lines.

| Share | P–O | Sc–O | Ca–O |
| --- | --- | --- | --- |
| 0.25 | 0.29 | 0.86 | 0.86 |
| 0.30 | 0.51 | 0.84 | 0.85 |
| 0.35 | 0.68 | 0.69 | 0.74 |
| 0.40 | 0.78 | 0.40 | 0.42 |
| 0.45 | 0.83 | 0.18 | 0.14 |
| 0.50 | 0.85 | 0.16 | 0.08 |
| 0.55 | 0.85 | 0.33 | 0.20 |
| 0.60 | 0.84 | 0.61 | 0.52 |
| 0.65 | 0.82 | 0.80 | 0.77 |
| 0.70 | 0.77 | 0.85 | 0.85 |
| 0.75 | 0.67 | 0.84 | 0.86 |

| Pair | Mean ELF where the density is least |
| --- | --- |
| P–O | 0.79 |
| Sc–O | 0.13 |
| Ca–O | 0.06 |

Its maxima above 0.6 that lie over 0.45 Å from every nucleus mark bonding pairs, lone pairs, or the closed outer shell of an anion or a cation. One this close to a heavy atom can lie inside its core. In a void with almost no density the function is unreliable. Those over 0.5 Å beyond the nearest atom's covalent radius aren't listed. This is the highest beside each site.

| Nearest site | ELF | Fractional position | Distance (Å) | Next nearest | Its distance (Å) |
| --- | --- | --- | --- | --- | --- |
| Sc2 | 0.88 | 0.967 0.093 0.111 | 0.57 | O31 | 1.88 |
| Sc4 | 0.88 | 0.333 0.593 0.656 | 0.56 | O23 | 1.78 |
| Sc3 | 0.88 | 0.933 0.074 0.900 | 0.56 | O31 | 1.69 |
| O29 | 0.88 | 0.933 0.870 0.656 | 0.62 | Ca6 | 1.78 |
| Sc1 | 0.88 | 0.433 0.593 0.378 | 0.53 | O5 | 1.65 |
| O18 | 0.88 | 0.367 0.944 0.900 | 0.59 | P5 | 1.90 |
| O27 | 0.88 | 0.467 0.759 0.778 | 0.57 | P7 | 1.85 |
| O9 | 0.88 | 0.400 0.981 0.133 | 0.61 | P5 | 1.88 |
| Ca6 | 0.88 | 0.967 0.056 0.633 | 0.63 | O29 | 2.13 |
| Ca2 | 0.88 | 0.000 0.037 0.378 | 0.65 | O3 | 1.95 |
| Ca5 | 0.88 | 0.633 0.519 0.878 | 0.60 | O10 | 2.02 |
| O19 | 0.88 | 0.100 0.593 0.822 | 0.59 | P7 | 1.96 |
| O16 | 0.87 | 0.867 0.963 0.544 | 0.62 | Ca6 | 1.70 |
| Ca1 | 0.87 | 0.033 0.815 0.000 | 0.60 | O21 | 2.19 |
| O15 | 0.87 | 0.900 0.593 0.589 | 0.60 | P1 | 1.95 |
| Ca4 | 0.87 | 0.467 0.241 0.467 | 0.61 | O26 | 2.16 |
| O7 | 0.87 | 0.800 0.926 0.189 | 0.61 | P4 | 1.89 |
| O10 | 0.87 | 0.800 0.519 0.033 | 0.61 | Ca3 | 1.82 |
| Ca3 | 0.87 | 0.533 0.593 0.111 | 0.62 | O21 | 2.01 |
| O32 | 0.87 | 0.400 0.537 0.000 | 0.60 | P2 | 1.89 |
| O8 | 0.87 | 0.300 0.426 0.278 | 0.62 | P3 | 1.93 |
| O13 | 0.87 | 0.633 0.278 0.144 | 0.59 | P3 | 1.88 |
| O28 | 0.87 | 0.667 0.185 0.622 | 0.59 | P8 | 1.91 |
| O11 | 0.87 | 0.200 0.111 0.289 | 0.61 | Ca2 | 1.88 |
| O24 | 0.87 | 0.800 0.870 0.878 | 0.59 | P7 | 1.90 |
| O22 | 0.87 | 0.533 0.741 0.600 | 0.60 | P6 | 1.89 |
| O26 | 0.87 | 0.200 0.000 0.467 | 0.60 | Ca2 | 1.84 |
| O21 | 0.87 | 0.600 0.741 0.067 | 0.64 | P5 | 1.96 |
| O25 | 0.87 | 0.100 0.259 0.567 | 0.59 | P1 | 1.86 |
| O4 | 0.87 | 0.733 0.593 0.211 | 0.62 | Ca3 | 1.82 |
| O20 | 0.87 | 0.100 0.167 0.722 | 0.64 | P8 | 1.92 |
| O31 | 0.87 | 0.833 0.093 0.033 | 0.66 | Sc2 | 1.88 |
| O30 | 0.87 | 0.667 0.148 0.833 | 0.59 | Sc3 | 1.78 |
| O5 | 0.87 | 0.400 0.500 0.489 | 0.57 | P1 | 1.85 |
| O23 | 0.87 | 0.333 0.444 0.689 | 0.61 | Sc4 | 1.66 |
| O12 | 0.87 | 0.233 0.630 0.144 | 0.61 | Ca3 | 1.80 |
| O3 | 0.87 | 0.700 0.093 0.344 | 0.63 | Ca2 | 1.85 |
| O17 | 0.87 | 0.133 0.333 0.878 | 0.60 | P2 | 1.84 |
| O14 | 0.87 | 0.233 0.667 0.322 | 0.59 | Sc1 | 1.56 |
| O2 | 0.87 | 0.767 0.537 0.422 | 0.57 | Sc1 | 1.64 |
| O6 | 0.87 | 0.233 0.352 0.111 | 0.63 | P2 | 1.91 |
| O1 | 0.87 | 0.533 0.741 0.400 | 0.61 | Sc1 | 1.51 |

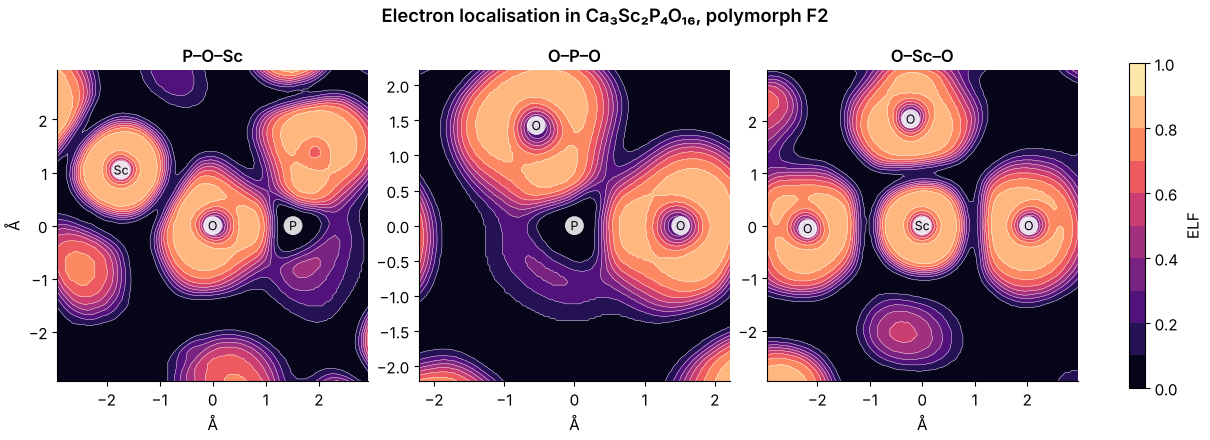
The electron localisation function of the valence electrons in planes through P–O–Sc, O–P–O and O–Sc–O. Atoms within 0.35 Å of a plane are labelled, and values inside their cores mean nothing. Any specks or ragged edges where the density is low are numerical noise.

VASP averages an electron's electrostatic energy in the smooth density over a small sphere round each nucleus. Between atoms of one element, a lower energy tends to bind the core electrons more tightly. It isn't a core level, which also feels exchange and correlation, and the true shape of the atom's own shells inside its sphere. So calculated core levels can split by more or less. These are VASP's values in eV, with the atoms in order of atomic number.

```
 average (electrostatic) potential at core
       1-119.1901       2-118.9829       3-118.8366       4-119.1856       5-119.1605
       6-119.3967       7-119.2314       8-118.9486       9-118.8881      10-119.2835
      11-119.1454      12-118.9990      13-119.0344      14-119.1634      15-118.9568
      16-118.9100      17-119.6971      18-119.2205      19-119.2856      20-119.5755
      21-118.7326      22-119.2286      23-119.5347      24-119.6683      25-118.9145
      26-118.9915      27-119.4444      28-119.1859      29-119.5279      30-119.5720
      31-119.6575      32-119.3103      33-134.3525      34-134.6734      35-134.4486
      36-134.5593      37-134.5397      38-134.4750      39-134.8482      40-134.9224
      41 -97.9246      42 -97.7848      43 -97.7823      44 -97.6741      45 -98.1165
      46 -97.4489      47-102.6231      48-102.8427      49-103.1906      50-103.1721
```

| Site | Energy at the core (eV) | Below the element's mean (eV) | Madelung potential of the Bader charges (V) | Of the nominal charges (V) |
| --- | --- | --- | --- | --- |
| Ca1 | -97.925 | +0.14 | -15.90 | -19.79 |
| Ca2 | -97.785 | 0.00 | -17.40 | -22.06 |
| Ca3 | -97.782 | -0.01 | -17.83 | -22.32 |
| Ca4 | -97.674 | -0.11 | -16.80 | -21.42 |
| Ca5 | -98.117 | +0.33 | -15.97 | -19.70 |
| Ca6 | -97.449 | -0.34 | -18.30 | -23.20 |
| Sc1 | -102.623 | -0.33 | -26.00 | -34.88 |
| Sc2 | -102.843 | -0.11 | -24.63 | -33.01 |
| Sc3 | -103.191 | +0.23 | -24.70 | -32.69 |
| Sc4 | -103.172 | +0.21 | -24.09 | -32.38 |
| P1 | -134.352 | -0.25 | -45.01 | -59.78 |
| P2 | -134.673 | +0.07 | -44.42 | -58.82 |
| P3 | -134.449 | -0.15 | -45.34 | -60.40 |
| P4 | -134.559 | -0.04 | -45.08 | -59.92 |
| P5 | -134.540 | -0.06 | -44.30 | -58.61 |
| P6 | -134.475 | -0.13 | -45.41 | -60.61 |
| P7 | -134.848 | +0.25 | -44.05 | -58.35 |
| P8 | -134.922 | +0.32 | -44.24 | -58.58 |
| O1 | -119.190 | -0.02 | +21.66 | +28.52 |
| O2 | -118.983 | -0.23 | +21.57 | +28.67 |
| O3 | -118.837 | -0.38 | +21.56 | +27.75 |
| O4 | -119.186 | -0.03 | +21.70 | +28.64 |
| O5 | -119.160 | -0.05 | +22.40 | +29.57 |
| O6 | -119.397 | +0.18 | +22.43 | +30.00 |
| O7 | -119.231 | +0.02 | +21.97 | +29.27 |
| O8 | -118.949 | -0.27 | +21.20 | +27.99 |
| O9 | -118.888 | -0.33 | +21.81 | +29.78 |
| O10 | -119.284 | +0.07 | +22.17 | +28.64 |
| O11 | -119.145 | -0.07 | +20.91 | +27.84 |
| O12 | -118.999 | -0.22 | +22.08 | +28.57 |
| O13 | -119.034 | -0.18 | +21.27 | +28.38 |
| O14 | -119.163 | -0.05 | +21.59 | +28.54 |
| O15 | -118.957 | -0.26 | +21.54 | +29.16 |
| O16 | -118.910 | -0.30 | +20.97 | +26.75 |
| O17 | -119.697 | +0.48 | +22.71 | +30.53 |
| O18 | -119.221 | +0.01 | +21.88 | +29.76 |
| O19 | -119.286 | +0.07 | +21.83 | +29.13 |
| O20 | -119.576 | +0.36 | +22.17 | +29.82 |
| O21 | -118.733 | -0.48 | +21.23 | +27.77 |
| O22 | -119.229 | +0.01 | +21.37 | +28.68 |
| O23 | -119.535 | +0.32 | +22.47 | +30.07 |
| O24 | -119.668 | +0.45 | +22.88 | +30.71 |
| O25 | -118.915 | -0.30 | +21.84 | +27.91 |
| O26 | -118.992 | -0.22 | +21.38 | +27.17 |
| O27 | -119.444 | +0.23 | +21.96 | +29.42 |
| O28 | -119.186 | -0.03 | +22.07 | +28.66 |
| O29 | -119.528 | +0.31 | +22.01 | +29.50 |
| O30 | -119.572 | +0.36 | +22.39 | +30.15 |
| O31 | -119.657 | +0.44 | +22.31 | +30.17 |
| O32 | -119.310 | +0.10 | +22.01 | +28.46 |

The Madelung potentials are Ewald sums over point charges at the other nuclei. A higher one binds electrons more tightly, but it leaves out the atom's own charge and the shapes of its neighbours, so it need not follow small shifts. Their energy, E = ½ Σ qV, is -27.90 eV per atom with the Bader charges and -48.83 with the nominal ones.

## Thermal expansion and heat capacity of polymorph F2

The phonons here are calculated in the learned interatomic potential that was used for the structure search.

A harmonic crystal doesn't expand. A real one does because its frequencies change with strain, so that straining it can lower the phonons' free energy at the cost of some elastic energy. Two routes are taken. The first expands to first order about the static structure, which gives every direction. The second finds the least of the free energy over several volumes, which also gives the bulk modulus against temperature, but it keeps the static shape of the cell at each volume. Neither includes the change of frequency that the phonons' own amplitudes bring.

Polymorph F2's values are those of ordering F2-1 (P1, 50 atoms) alone. It stands for 100% of the weight at 300 K, which is its own and that of any other orderings that weren't calculated and are assigned to it. It is periodic, so disorder among the sites isn't included.

### Polymorph F2

The ordering (P1, 50 atoms) was taken from DFT and relaxed again in the learned potential, since phonons need a structure at rest in the forces that are used. Its volume went from 12.672 to 12.744 Å³ per atom, a change of 0.6%, and the furthest that an atom moved within the cell was 0.071 Å. The conventional cell is then a = 4.967, b = 8.683 and c = 14.826 Å, with α = 94.4°, β = 89.9° and γ = 92.1°.

The force constants come from moving each of the 50 atoms of the primitive cell by ±0.02 Å along three axes, in a supercell of 3400 atoms whose shortest repeat is 37.3 Å. On a mesh of 12×6×4 wave vectors, which avoids Γ, the frequencies reach 36.78 THz and average 14.51 THz. As interpolated, the lowest is imaginary, at 0.19i THz, and the 0.00% of the modes that are imaginary or under 0.1 THz are left out of every sum.

The softest interpolated modes were calculated again in supercells that hold their wave vectors, which are given in the conventional cell's reciprocal axes.

| q | Atoms in the supercell | Lowest mode as interpolated (THz) | Calculated directly (THz) |
| --- | --- | --- | --- |
| (1/24, −1/12, −1/8) | 1200 | 0.19i | 0.54 |

The mesh's modes are spread as follows, per atom of the crystal. Each mode is divided among the elements by their shares of its kinetic energy.

| Frequency (THz) | All | O | P | Ca | Sc |
| --- | --- | --- | --- | --- | --- |
| 0.00 to 1.23 | 0.0046 | 0.0020 | 0.0009 | 0.0010 | 0.0007 |
| 1.23 to 2.45 | 0.0756 | 0.0369 | 0.0109 | 0.0198 | 0.0079 |
| 2.45 to 3.68 | 0.1774 | 0.0969 | 0.0237 | 0.0383 | 0.0184 |
| 3.68 to 4.91 | 0.2178 | 0.1186 | 0.0265 | 0.0545 | 0.0182 |
| 4.91 to 6.13 | 0.2492 | 0.1493 | 0.0289 | 0.0545 | 0.0165 |
| 6.13 to 7.36 | 0.2514 | 0.1472 | 0.0228 | 0.0627 | 0.0187 |
| 7.36 to 8.58 | 0.2174 | 0.1162 | 0.0175 | 0.0595 | 0.0241 |
| 8.58 to 9.81 | 0.1774 | 0.0911 | 0.0139 | 0.0356 | 0.0368 |
| 9.81 to 11.04 | 0.1463 | 0.0624 | 0.0086 | 0.0217 | 0.0535 |
| 11.04 to 12.26 | 0.0767 | 0.0521 | 0.0041 | 0.0040 | 0.0165 |
| 12.26 to 13.49 | 0.1092 | 0.0986 | 0.0026 | 0.0018 | 0.0062 |
| 13.49 to 14.72 | 0.1572 | 0.1437 | 0.0045 | 0.0019 | 0.0072 |
| 14.72 to 15.94 | 0.0200 | 0.0182 | 0.0008 | 0.0002 | 0.0009 |
| 15.94 to 17.17 | 0.1244 | 0.0893 | 0.0323 | 0.0011 | 0.0018 |
| 17.17 to 18.39 | 0.1717 | 0.1239 | 0.0420 | 0.0014 | 0.0043 |
| 18.39 to 19.62 | 0.1204 | 0.0863 | 0.0294 | 0.0008 | 0.0039 |
| 19.62 to 20.85 | 0.0635 | 0.0463 | 0.0140 | 0.0004 | 0.0027 |
| 26.98 to 28.20 | 0.0200 | 0.0147 | 0.0052 | 0.0000 | 0.0001 |
| 28.20 to 29.43 | 0.0200 | 0.0167 | 0.0032 | 0.0000 | 0.0001 |
| 29.43 to 30.66 | 0.1681 | 0.1342 | 0.0332 | 0.0002 | 0.0005 |
| 30.66 to 31.88 | 0.1394 | 0.0989 | 0.0400 | 0.0001 | 0.0004 |
| 31.88 to 33.11 | 0.1321 | 0.0802 | 0.0516 | 0.0001 | 0.0002 |
| 33.11 to 34.34 | 0.0651 | 0.0386 | 0.0264 | 0.0001 | 0.0001 |
| 34.34 to 35.56 | 0.0550 | 0.0330 | 0.0218 | 0.0001 | 0.0001 |
| 35.56 to 36.79 | 0.0403 | 0.0246 | 0.0156 | 0.0001 | 0.0001 |

#### Heat capacity and entropy

With x = hν/kT, a mode adds k·x²eˣ/(eˣ − 1)² to the heat capacity, k[x/(eˣ − 1) − ln(1 − e⁻ˣ)] to the entropy, and hν/2 + kT ln(1 − e⁻ˣ) to the free energy. These are averaged over the mesh, and given per atom. The mean square frequency is 315.19 THz², which corresponds to a Debye temperature of (h/k)·√(5⟨ν²⟩/3) = 1100 K.

| T (K) | Free energy (meV) | Energy (meV) | Entropy (k) | Cv (k) | Cv (J/(g K)) |
| --- | --- | --- | --- | --- | --- |
| 0 | 89.99 | 89.99 | 0.0000 | 0.0000 | 0.0000 |
| 30 | 89.97 | 90.04 | 0.0274 | 0.0849 | 0.0299 |
| 40 | 89.94 | 90.15 | 0.0632 | 0.1712 | 0.0603 |
| 50 | 89.86 | 90.34 | 0.1122 | 0.2734 | 0.0963 |
| 75 | 89.45 | 91.23 | 0.2750 | 0.5487 | 0.1933 |
| 100 | 88.65 | 92.69 | 0.4689 | 0.8068 | 0.2842 |
| 125 | 87.42 | 94.68 | 0.6738 | 1.0325 | 0.3637 |
| 150 | 85.75 | 97.12 | 0.8797 | 1.2274 | 0.4324 |
| 200 | 81.09 | 103.12 | 1.2781 | 1.5437 | 0.5438 |
| 250 | 74.77 | 110.32 | 1.6501 | 1.7893 | 0.6304 |
| 300 | 66.91 | 118.47 | 1.9943 | 1.9859 | 0.6996 |
| 350 | 57.63 | 127.38 | 2.3128 | 2.1452 | 0.7557 |
| 400 | 47.02 | 136.91 | 2.6080 | 2.2748 | 0.8014 |
| 450 | 35.18 | 146.95 | 2.8823 | 2.3806 | 0.8387 |
| 500 | 22.21 | 157.40 | 3.1377 | 2.4672 | 0.8692 |
| 600 | −6.87 | 179.26 | 3.5998 | 2.5974 | 0.9150 |
| 700 | −39.68 | 202.05 | 4.0074 | 2.6875 | 0.9468 |
| 800 | −75.81 | 225.50 | 4.3707 | 2.7516 | 0.9694 |
| 900 | −114.90 | 249.42 | 4.6976 | 2.7984 | 0.9859 |
| 1000 | −156.68 | 273.70 | 4.9943 | 2.8335 | 0.9982 |

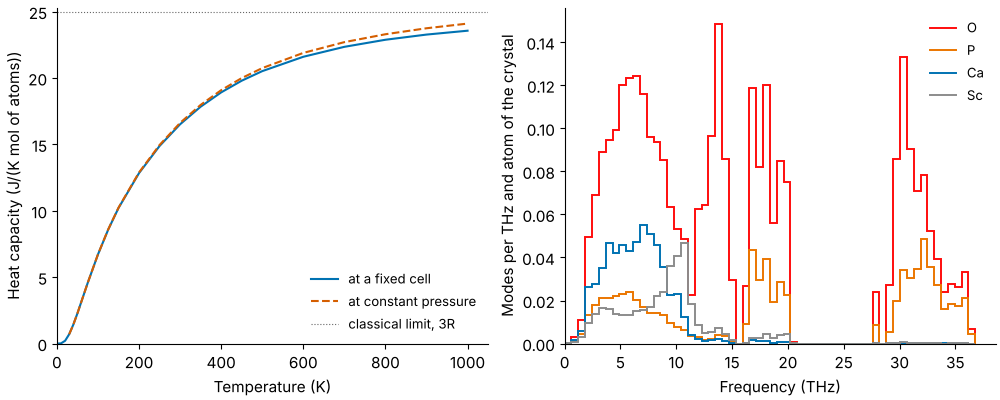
The lattice's heat capacity in F2 (left), and the density of the phonons from which it comes, divided among the elements by their shares of each mode's kinetic energy (right).

#### Stiffness

The cell was strained by ±0.6% in each of the six Voigt directions, with shears as engineering strains, and its atoms were relaxed each time. x, y and z are the Cartesian axes in which the conventional cell's unit vectors are a = (−1.000, 0.000, 0.000), b = (0.037, 0.999, 0.000), c = (−0.001, −0.077, −0.997). Stresses are in GPa, and positive in tension.

| Strain | xx | yy | zz | yz | xz | xy | Energy (meV/atom) | Largest shift (Å) |
| --- | --- | --- | --- | --- | --- | --- | --- | --- |
| +xx | 0.763 | 0.263 | 0.271 | 0.017 | −0.015 | 0.023 | 0.188 | 0.042 |
| −xx | −0.779 | −0.274 | −0.288 | −0.022 | 0.016 | −0.025 | 0.190 | 0.042 |
| +yy | 0.262 | 0.955 | 0.394 | 0.044 | −0.027 | 0.028 | 0.233 | 0.025 |
| −yy | −0.273 | −0.961 | −0.412 | −0.047 | 0.030 | −0.022 | 0.234 | 0.028 |
| +zz | 0.272 | 0.393 | 0.829 | −0.002 | 0.027 | 0.036 | 0.203 | 0.023 |
| −zz | −0.288 | −0.413 | −0.848 | −0.004 | −0.035 | −0.043 | 0.206 | 0.024 |
| +yz | 0.018 | 0.043 | −0.001 | 0.334 | 0.045 | 0.018 | 0.084 | 0.014 |
| −yz | −0.021 | −0.047 | −0.003 | −0.334 | −0.044 | −0.021 | 0.084 | 0.015 |
| +xz | −0.022 | −0.029 | 0.031 | 0.043 | 0.285 | −0.005 | 0.072 | 0.032 |
| −xz | 0.007 | 0.027 | −0.030 | −0.047 | −0.267 | 0.007 | 0.069 | 0.040 |
| +xy | 0.025 | 0.025 | 0.038 | 0.018 | −0.006 | 0.248 | 0.064 | 0.018 |
| −xy | −0.022 | −0.026 | −0.042 | −0.021 | 0.006 | −0.251 | 0.065 | 0.018 |

Each column of the stiffness is the difference between two such stresses over 0.012. So C₁₁ = (0.763 − (−0.779))/0.012 = 128.5 GPa. Making the matrix symmetric and giving it the relaxed structure's symmetry changes no entry by more than 0.1 GPa.

| C (GPa) | xx | yy | zz | yz | xz | xy |
| --- | --- | --- | --- | --- | --- | --- |
| xx | 128.5 | 44.7 | 46.6 | 3.2 | −2.5 | 4.0 |
| yy | 44.7 | 159.6 | 67.2 | 7.5 | −4.8 | 4.2 |
| zz | 46.6 | 67.2 | 139.7 | 0.2 | 5.2 | 6.6 |
| yz | 3.2 | 7.5 | 0.2 | 55.6 | 7.5 | 3.2 |
| xz | −2.5 | −4.8 | 5.2 | 7.5 | 46.0 | −1.0 |
| xy | 4.0 | 4.2 | 6.6 | 3.2 | −1.0 | 41.5 |

Its least eigenvalue is 37.7 GPa, so it resists every strain. Its inverse is the compliance S, and one over the sum of S's upper left nine entries is the static bulk modulus under even pressure, 80.5 GPa.

#### Grüneisen parameters

The force constants were calculated again in each of the twelve strained cells. A mode with eigenvector e and angular frequency ω then has γᵢ = −⟨e|∂D/∂εᵢ|e⟩/(2ω²) = −∂ln ω/∂εᵢ, where D is the dynamical matrix, and its volume parameter is the mean of γ along x, y and z. The optical modes at Γ are these. Modes within 0.005 THz share their mean. No separate long-range electric term is added to the phonons, so the splitting of longitudinal from transverse optical modes is missing at Γ and rough near it.

| Mode | THz | Mostly | γ xx | γ yy | γ zz | γ volume |
| --- | --- | --- | --- | --- | --- | --- |
| 4 | 1.86 | O 42% | 9.54 | −0.81 | −2.26 | 2.16 |
| 5 | 2.14 | O 60% | −1.05 | −1.18 | 2.77 | 0.18 |
| 6 | 2.36 | O 56% | −0.20 | −2.81 | 1.47 | −0.52 |
| 7 | 2.46 | O 48% | 0.00 | −0.16 | 2.90 | 0.91 |
| 8 | 2.60 | O 47% | −0.44 | 0.34 | 0.98 | 0.29 |
| 9 | 2.81 | O 57% | 0.57 | −1.70 | 2.08 | 0.31 |
| 10 | 2.99 | O 51% | 2.09 | 0.94 | 2.00 | 1.68 |
| 11 | 3.26 | O 62% | 1.53 | 1.55 | 1.70 | 1.59 |
| 12 | 3.37 | O 67% | 2.11 | 0.21 | 0.84 | 1.05 |
| 13 | 3.43 | O 68% | 0.91 | −0.78 | 1.73 | 0.62 |
| 14 | 3.49 | O 55% | 0.93 | −0.40 | 0.99 | 0.51 |
| 15 | 3.63 | O 63% | 0.49 | 1.32 | 1.85 | 1.22 |
| 16 | 3.75 | O 62% | 1.89 | 0.70 | 0.63 | 1.07 |
| 17 | 4.01 | O 43% | 1.00 | 0.78 | 0.89 | 0.89 |
| 18 | 4.03 | O 52% | 0.71 | 1.67 | 1.30 | 1.23 |
| 19 | 4.14 | O 50% | 0.45 | 1.07 | 0.73 | 0.75 |
| 20 | 4.18 | O 58% | 0.46 | 1.40 | 1.66 | 1.18 |
| 21 | 4.36 | O 47% | 0.97 | 1.08 | 1.33 | 1.13 |
| 22 | 4.50 | O 50% | 1.15 | 1.06 | 1.38 | 1.19 |
| 23 | 4.68 | O 61% | 2.13 | 1.58 | 1.87 | 1.86 |
| 24 | 4.73 | O 55% | 1.27 | 1.88 | 1.40 | 1.52 |
| 25 | 4.79 | O 66% | 0.50 | 0.00 | 0.32 | 0.28 |
| 26 | 4.81 | O 78% | 0.16 | 0.77 | 0.61 | 0.52 |
| 27 | 4.97 | O 73% | 0.47 | 1.70 | 1.37 | 1.18 |
| 28 | 5.20 | O 65% | 0.78 | 1.49 | 0.93 | 1.07 |
| 29 | 5.23 | O 56% | 1.28 | 1.83 | 1.35 | 1.49 |
| 30 | 5.31 | O 65% | 0.72 | 0.82 | 1.37 | 0.97 |
| 31 | 5.47 | O 59% | 1.00 | 1.46 | 1.56 | 1.34 |
| 32 | 5.54 | O 61% | 1.65 | 1.83 | 1.67 | 1.72 |
| 33 | 5.73 | O 67% | 0.59 | 1.43 | 1.23 | 1.09 |
| 34 | 5.81 | O 64% | 0.67 | 0.69 | 1.58 | 0.98 |
| 35 | 5.94 | O 53% | 0.70 | 1.50 | 0.69 | 0.96 |
| 36 | 5.98 | O 56% | 0.82 | 1.34 | 1.46 | 1.21 |
| 37 | 6.12 | O 62% | 1.24 | 1.21 | 1.43 | 1.29 |
| 38 | 6.19 | O 54% | 1.45 | 1.77 | 1.17 | 1.46 |
| 39 | 6.30 | O 60% | 1.22 | 1.75 | 1.48 | 1.48 |
| 40 | 6.41 | O 47% | 0.98 | 1.57 | 1.78 | 1.45 |
| 41 | 6.52 | O 64% | 0.98 | 1.28 | 1.63 | 1.30 |
| 42 | 6.57 | O 59% | −0.10 | 0.96 | 1.63 | 0.83 |
| 43 | 6.65 | O 44% | 0.65 | 1.34 | 1.63 | 1.21 |
| 44 | 6.77 | O 49% | 1.22 | 1.17 | 1.64 | 1.34 |
| 45 | 6.92 | O 59% | 0.14 | 1.36 | 1.37 | 0.96 |
| 46 | 7.00 | O 69% | 0.77 | 1.38 | 1.27 | 1.14 |
| 47 | 7.11 | O 50% | 0.49 | 1.24 | 1.16 | 0.96 |
| 48 | 7.19 | O 62% | 0.93 | 1.32 | 1.77 | 1.34 |
| 49 | 7.26 | O 52% | 1.08 | 1.72 | 1.22 | 1.34 |
| 50 | 7.32 | O 62% | 1.21 | 1.32 | 1.61 | 1.38 |
| 51 | 7.50 | O 57% | 1.41 | 1.89 | 1.89 | 1.73 |
| 52 | 7.58 | O 59% | 1.01 | 1.46 | 1.99 | 1.48 |
| 53 | 7.70 | O 52% | 1.36 | 1.50 | 2.34 | 1.73 |
| 54 | 7.80 | O 57% | 1.03 | 1.61 | 1.59 | 1.41 |
| 55 | 7.92 | O 48% | 0.95 | 1.51 | 1.73 | 1.40 |
| 56 | 7.95 | O 58% | 0.98 | 1.74 | 1.17 | 1.30 |
| 57 | 8.01 | O 52% | 0.97 | 1.63 | 1.46 | 1.35 |
| 58 | 8.24 | O 59% | 1.00 | 1.17 | 1.52 | 1.23 |
| 59 | 8.34 | O 42% | 1.07 | 1.63 | 2.10 | 1.60 |
| 60 | 8.49 | O 47% | 0.99 | 1.47 | 1.61 | 1.36 |
| 61 | 8.59 | O 67% | 0.87 | 1.62 | 1.79 | 1.43 |
| 62 | 8.71 | O 50% | 1.43 | 1.45 | 2.04 | 1.64 |
| 63 | 8.79 | O 38% | 1.28 | 1.82 | 1.71 | 1.60 |
| 64 | 8.96 | O 46% | 1.23 | 1.21 | 2.19 | 1.55 |
| 65 | 9.01 | O 54% | 1.61 | 1.47 | 2.37 | 1.82 |
| 66 | 9.28 | O 44% | 1.17 | 1.50 | 1.84 | 1.50 |
| 67 | 9.56 | O 40% | 0.69 | 1.72 | 1.29 | 1.23 |
| 68 | 9.57 | O 48% | 1.17 | 1.95 | 1.97 | 1.70 |
| 69 | 9.72 | O 62% | 0.79 | 1.03 | 1.20 | 1.01 |
| 70 | 9.85 | O 44% | 0.55 | 1.22 | 1.35 | 1.04 |
| 71 | 10.16 | O 46% | 1.31 | 1.09 | 1.36 | 1.25 |
| 72 | 10.27 | O 43% | 0.79 | 1.11 | 1.19 | 1.03 |
| 73 | 10.43 | O 36% | 0.65 | 1.23 | 1.28 | 1.05 |
| 74 | 10.76 | Sc 46% | 0.95 | 0.99 | 0.73 | 0.89 |
| 75 | 10.84 | O 42% | 0.89 | 1.47 | 1.45 | 1.27 |
| 76 | 11.12 | Sc 50% | 0.78 | 1.86 | 1.16 | 1.27 |
| 77 | 11.65 | O 72% | 0.72 | 0.74 | 0.52 | 0.66 |
| 78 | 11.84 | O 56% | 0.57 | 0.51 | 0.46 | 0.51 |
| 79 | 12.03 | O 88% | 0.47 | 0.58 | 0.49 | 0.51 |
| 80 | 12.31 | O 88% | 0.74 | 0.46 | 0.67 | 0.62 |
| 81 | 12.61 | O 86% | 0.60 | 0.69 | 0.89 | 0.72 |
| 82 | 12.90 | O 86% | 0.83 | 0.39 | 0.84 | 0.69 |
| 83 | 13.19 | O 91% | 0.70 | 0.64 | 0.49 | 0.61 |
| 84 | 13.29 | O 92% | 0.53 | 0.55 | 0.56 | 0.55 |
| 85 | 13.39 | O 93% | 0.69 | 0.77 | 0.86 | 0.77 |
| 86 | 13.50 | O 84% | 0.71 | 0.89 | 0.84 | 0.81 |
| 87 | 13.71 | O 95% | 0.31 | 0.43 | 0.76 | 0.50 |
| 88 | 13.85 | O 95% | 0.52 | 0.67 | 0.75 | 0.65 |
| 89 | 13.99 | O 94% | 0.45 | 0.77 | 0.68 | 0.63 |
| 90 | 14.14 | O 82% | 0.48 | 0.93 | 0.76 | 0.72 |
| 91 | 14.33 | O 92% | 0.44 | 0.55 | 0.80 | 0.59 |
| 92 | 14.37 | O 90% | 0.37 | 0.74 | 0.66 | 0.59 |
| 93 | 14.64 | O 84% | 0.89 | 0.74 | 0.81 | 0.81 |
| 94 | 14.92 | O 91% | 0.66 | 0.42 | 0.91 | 0.66 |
| 95 | 16.38 | O 73% | 0.12 | 0.22 | 0.04 | 0.13 |
| 96 | 16.53 | O 72% | 0.05 | 0.26 | 0.17 | 0.16 |
| 97 | 16.62 | O 71% | 0.07 | 0.25 | 0.22 | 0.18 |
| 98 | 16.82 | O 71% | 0.18 | 0.28 | 0.11 | 0.19 |
| 99 | 16.85 | O 68% | 0.13 | 0.15 | 0.13 | 0.14 |
| 100 | 16.95 | O 73% | 0.21 | 0.34 | 0.31 | 0.28 |
| 101 | 17.08 | O 74% | 0.21 | 0.26 | 0.28 | 0.25 |
| 102 | 17.22 | O 70% | 0.28 | 0.21 | 0.21 | 0.23 |
| 103 | 17.55 | O 70% | 0.14 | 0.32 | 0.23 | 0.23 |
| 104 | 17.61 | O 70% | 0.14 | 0.23 | 0.15 | 0.17 |
| 105 | 17.67 | O 70% | 0.18 | 0.30 | 0.30 | 0.26 |
| 106 | 17.82 | O 73% | 0.19 | 0.45 | 0.27 | 0.30 |
| 107 | 18.08 | O 72% | 0.26 | 0.12 | 0.30 | 0.23 |
| 108 | 18.17 | O 71% | 0.27 | 0.14 | 0.21 | 0.21 |
| 109 | 18.51 | O 70% | 0.52 | 0.34 | 0.29 | 0.38 |
| 110 | 18.60 | O 74% | 0.59 | 0.33 | 0.38 | 0.43 |
| 111 | 18.69 | O 71% | 0.58 | 0.16 | 0.18 | 0.30 |
| 112 | 18.93 | O 69% | 0.20 | 0.32 | 0.36 | 0.29 |
| 113 | 19.06 | O 71% | 0.32 | 0.39 | 0.24 | 0.31 |
| 114 | 19.23 | O 71% | 0.39 | 0.38 | 0.44 | 0.40 |
| 115 | 19.60 | O 73% | 0.24 | 0.57 | 0.42 | 0.41 |
| 116 | 19.79 | O 73% | 0.35 | 0.56 | 0.57 | 0.49 |
| 117 | 19.91 | O 76% | 0.40 | 0.54 | 0.49 | 0.48 |
| 118 | 20.14 | O 75% | 0.29 | 0.59 | 0.45 | 0.44 |
| 119 | 27.58 | O 70% | 0.37 | −0.03 | −0.64 | −0.10 |
| 120 | 29.21 | O 79% | 0.71 | 0.60 | 0.32 | 0.54 |
| 121 | 29.56 | O 77% | 0.45 | 0.36 | 0.24 | 0.35 |
| 122 | 29.58 | O 81% | 0.31 | 0.52 | 0.43 | 0.42 |
| 123 | 29.74 | O 81% | 0.39 | 0.35 | 0.20 | 0.32 |
| 124 | 30.12 | O 75% | 0.32 | 0.29 | 0.32 | 0.31 |
| 125 | 30.19 | O 79% | 0.36 | 0.69 | 0.15 | 0.40 |
| 126 | 30.27 | O 77% | 0.35 | 0.35 | 0.37 | 0.36 |
| 127 | 30.39 | O 84% | 0.37 | 0.38 | 0.43 | 0.39 |
| 128 | 30.42 | O 80% | 0.27 | 0.37 | 0.44 | 0.36 |
| 129 | 30.52 | O 68% | 0.41 | 0.41 | 0.32 | 0.38 |
| 130 | 30.76 | O 84% | 0.27 | 0.38 | 0.27 | 0.31 |
| 131 | 30.92 | O 71% | 0.30 | 0.39 | 0.33 | 0.34 |
| 132 | 31.08 | O 66% | 0.24 | 0.51 | 0.39 | 0.38 |
| 133 | 31.19 | O 77% | 0.18 | 0.42 | 0.34 | 0.31 |
| 134 | 31.33 | O 81% | 0.07 | 0.58 | 0.36 | 0.33 |
| 135 | 31.67 | O 69% | 0.37 | 0.54 | 0.28 | 0.40 |
| 136 | 31.82 | O 62% | 0.49 | 0.62 | 0.32 | 0.48 |
| 137 | 31.97 | O 62% | 0.29 | 0.48 | 0.38 | 0.38 |
| 138 | 32.00 | O 65% | 0.32 | 0.35 | 0.21 | 0.29 |
| 139 | 32.25 | O 59% | 0.45 | 0.50 | 0.33 | 0.43 |
| 140 | 32.29 | O 63% | 0.30 | 0.50 | 0.42 | 0.41 |
| 141 | 32.60 | O 61% | 0.58 | 0.46 | 0.37 | 0.47 |
| 142 | 32.72 | O 60% | 0.47 | 0.49 | 0.40 | 0.45 |
| 143 | 32.90 | O 58% | 0.31 | 0.57 | 0.58 | 0.49 |
| 144 | 33.19 | O 59% | 0.38 | 0.48 | 0.51 | 0.46 |
| 145 | 33.68 | O 60% | 0.48 | 0.24 | 0.53 | 0.42 |
| 146 | 34.50 | O 57% | 0.34 | 0.45 | 0.38 | 0.39 |
| 147 | 34.90 | O 61% | 0.37 | 0.40 | 0.39 | 0.39 |
| 148 | 35.23 | O 59% | 0.31 | 0.40 | 0.40 | 0.37 |
| 149 | 35.54 | O 62% | 0.28 | 0.28 | 0.18 | 0.25 |
| 150 | 36.38 | O 60% | 0.29 | 0.23 | 0.30 | 0.28 |

Over the whole mesh, with the branches numbered by frequency at each wave vector:

| Branch | Range (THz) | Mean γ | Its standard deviation | Heat capacity at 300 K (k) | Mostly |
| --- | --- | --- | --- | --- | --- |
| 1 | 0.19i to 2.08 | −0.92 | 1.16 | 0.987 | O 47% |
| 2 | 0.53 to 2.29 | −0.05 | 1.02 | 0.992 | O 48% |
| 3 | 1.00 to 2.50 | 0.56 | 0.94 | 0.990 | O 51% |
| 4 | 1.67 to 2.64 | 0.76 | 0.88 | 0.988 | O 50% |
| 5 | 1.88 to 2.83 | 0.65 | 0.65 | 0.986 | O 51% |
| 6 | 2.20 to 2.95 | 0.68 | 0.70 | 0.984 | O 54% |
| 7 | 2.38 to 3.17 | 0.64 | 0.59 | 0.983 | O 54% |
| 8 | 2.58 to 3.30 | 0.57 | 0.61 | 0.981 | O 56% |
| 9 | 2.72 to 3.46 | 0.41 | 0.72 | 0.979 | O 56% |
| 10 | 3.00 to 3.56 | 0.74 | 0.62 | 0.977 | O 54% |
| 11 | 3.12 to 3.69 | 0.85 | 0.49 | 0.976 | O 55% |
| 12 | 3.23 to 3.81 | 0.83 | 0.48 | 0.974 | O 55% |
| 13 | 3.36 to 3.95 | 0.83 | 0.42 | 0.972 | O 54% |
| 14 | 3.48 to 4.04 | 0.90 | 0.41 | 0.970 | O 54% |
| 15 | 3.60 to 4.14 | 1.00 | 0.35 | 0.969 | O 53% |
| 16 | 3.72 to 4.26 | 0.95 | 0.39 | 0.967 | O 54% |
| 17 | 3.79 to 4.34 | 0.95 | 0.35 | 0.965 | O 53% |
| 18 | 3.91 to 4.48 | 0.94 | 0.37 | 0.963 | O 53% |
| 19 | 4.01 to 4.54 | 1.01 | 0.35 | 0.961 | O 53% |
| 20 | 4.12 to 4.66 | 0.98 | 0.31 | 0.960 | O 54% |
| 21 | 4.25 to 4.75 | 1.09 | 0.32 | 0.957 | O 54% |
| 22 | 4.39 to 4.86 | 1.12 | 0.33 | 0.955 | O 55% |
| 23 | 4.55 to 4.97 | 1.13 | 0.28 | 0.953 | O 57% |
| 24 | 4.67 to 5.06 | 1.05 | 0.30 | 0.951 | O 58% |
| 25 | 4.78 to 5.18 | 1.00 | 0.28 | 0.949 | O 58% |
| 26 | 4.88 to 5.25 | 0.96 | 0.25 | 0.947 | O 59% |
| 27 | 4.98 to 5.43 | 1.01 | 0.26 | 0.945 | O 61% |
| 28 | 5.08 to 5.49 | 1.03 | 0.25 | 0.943 | O 61% |
| 29 | 5.19 to 5.55 | 1.05 | 0.27 | 0.941 | O 60% |
| 30 | 5.27 to 5.70 | 1.02 | 0.23 | 0.939 | O 62% |
| 31 | 5.37 to 5.75 | 1.15 | 0.23 | 0.937 | O 59% |
| 32 | 5.50 to 5.83 | 1.15 | 0.26 | 0.934 | O 61% |
| 33 | 5.60 to 5.91 | 1.08 | 0.23 | 0.932 | O 61% |
| 34 | 5.73 to 6.08 | 1.03 | 0.23 | 0.930 | O 62% |
| 35 | 5.80 to 6.18 | 1.08 | 0.18 | 0.928 | O 60% |
| 36 | 5.86 to 6.28 | 1.11 | 0.21 | 0.925 | O 61% |
| 37 | 6.01 to 6.34 | 1.13 | 0.20 | 0.923 | O 60% |
| 38 | 6.13 to 6.42 | 1.14 | 0.21 | 0.921 | O 59% |
| 39 | 6.21 to 6.52 | 1.11 | 0.19 | 0.918 | O 60% |
| 40 | 6.27 to 6.62 | 1.10 | 0.22 | 0.916 | O 60% |
| 41 | 6.40 to 6.73 | 1.12 | 0.24 | 0.914 | O 61% |
| 42 | 6.51 to 6.80 | 1.08 | 0.17 | 0.911 | O 62% |
| 43 | 6.62 to 6.85 | 1.16 | 0.17 | 0.909 | O 60% |
| 44 | 6.68 to 6.93 | 1.11 | 0.18 | 0.906 | O 59% |
| 45 | 6.84 to 7.09 | 1.17 | 0.17 | 0.903 | O 55% |
| 46 | 6.95 to 7.17 | 1.19 | 0.14 | 0.901 | O 56% |
| 47 | 7.00 to 7.25 | 1.29 | 0.16 | 0.898 | O 56% |
| 48 | 7.13 to 7.37 | 1.26 | 0.16 | 0.895 | O 56% |
| 49 | 7.20 to 7.49 | 1.30 | 0.18 | 0.893 | O 57% |
| 50 | 7.26 to 7.57 | 1.32 | 0.15 | 0.890 | O 57% |
| 51 | 7.33 to 7.71 | 1.38 | 0.15 | 0.887 | O 54% |
| 52 | 7.48 to 7.80 | 1.39 | 0.18 | 0.884 | O 54% |
| 53 | 7.65 to 7.89 | 1.37 | 0.16 | 0.880 | O 53% |
| 54 | 7.76 to 7.99 | 1.39 | 0.15 | 0.877 | O 53% |
| 55 | 7.84 to 8.12 | 1.37 | 0.15 | 0.874 | O 52% |
| 56 | 7.94 to 8.22 | 1.38 | 0.16 | 0.871 | O 54% |
| 57 | 8.06 to 8.33 | 1.39 | 0.14 | 0.868 | O 53% |
| 58 | 8.17 to 8.44 | 1.41 | 0.13 | 0.864 | O 53% |
| 59 | 8.33 to 8.56 | 1.43 | 0.10 | 0.861 | O 54% |
| 60 | 8.40 to 8.71 | 1.44 | 0.14 | 0.857 | O 54% |
| 61 | 8.56 to 8.79 | 1.45 | 0.16 | 0.854 | O 56% |
| 62 | 8.69 to 8.91 | 1.52 | 0.16 | 0.850 | O 54% |
| 63 | 8.77 to 9.05 | 1.53 | 0.15 | 0.846 | O 53% |
| 64 | 8.96 to 9.22 | 1.44 | 0.18 | 0.842 | O 52% |
| 65 | 9.07 to 9.36 | 1.47 | 0.14 | 0.837 | O 51% |
| 66 | 9.20 to 9.49 | 1.35 | 0.17 | 0.832 | O 47% |
| 67 | 9.38 to 9.62 | 1.37 | 0.22 | 0.828 | O 48% |
| 68 | 9.56 to 9.75 | 1.38 | 0.24 | 0.823 | O 49% |
| 69 | 9.66 to 9.95 | 1.27 | 0.19 | 0.818 | O 45% |
| 70 | 9.78 to 10.15 | 1.23 | 0.13 | 0.813 | O 43% |
| 71 | 9.93 to 10.38 | 1.27 | 0.19 | 0.807 | O 43% |
| 72 | 10.10 to 10.54 | 1.22 | 0.19 | 0.802 | O 42% |
| 73 | 10.22 to 10.72 | 1.24 | 0.17 | 0.797 | O 43% |
| 74 | 10.41 to 10.98 | 1.08 | 0.16 | 0.790 | O 45% |
| 75 | 10.50 to 11.27 | 1.05 | 0.19 | 0.785 | O 43% |
| 76 | 10.70 to 11.54 | 1.04 | 0.22 | 0.778 | O 43% |
| 77 | 10.80 to 11.77 | 0.96 | 0.27 | 0.768 | O 48% |
| 78 | 11.20 to 12.08 | 0.77 | 0.24 | 0.755 | O 60% |
| 79 | 11.70 to 12.24 | 0.55 | 0.06 | 0.744 | O 82% |
| 80 | 12.15 to 12.54 | 0.58 | 0.09 | 0.733 | O 87% |
| 81 | 12.28 to 12.73 | 0.69 | 0.10 | 0.724 | O 91% |
| 82 | 12.47 to 12.99 | 0.68 | 0.11 | 0.718 | O 91% |
| 83 | 12.90 to 13.23 | 0.52 | 0.04 | 0.706 | O 91% |
| 84 | 13.18 to 13.34 | 0.68 | 0.04 | 0.697 | O 91% |
| 85 | 13.31 to 13.55 | 0.71 | 0.06 | 0.691 | O 92% |
| 86 | 13.37 to 13.64 | 0.73 | 0.07 | 0.687 | O 91% |
| 87 | 13.55 to 13.80 | 0.69 | 0.07 | 0.682 | O 93% |
| 88 | 13.70 to 13.94 | 0.63 | 0.06 | 0.676 | O 93% |
| 89 | 13.83 to 14.07 | 0.63 | 0.09 | 0.672 | O 92% |
| 90 | 13.94 to 14.17 | 0.59 | 0.10 | 0.668 | O 90% |
| 91 | 14.01 to 14.35 | 0.68 | 0.08 | 0.662 | O 91% |
| 92 | 14.36 to 14.54 | 0.71 | 0.10 | 0.653 | O 91% |
| 93 | 14.48 to 14.71 | 0.72 | 0.09 | 0.648 | O 90% |
| 94 | 14.75 to 14.96 | 0.61 | 0.03 | 0.638 | O 91% |
| 95 | 16.39 to 16.51 | 0.15 | 0.02 | 0.579 | O 74% |
| 96 | 16.53 to 16.72 | 0.19 | 0.02 | 0.572 | O 72% |
| 97 | 16.60 to 16.83 | 0.18 | 0.02 | 0.568 | O 70% |
| 98 | 16.81 to 16.95 | 0.19 | 0.02 | 0.563 | O 70% |
| 99 | 16.86 to 17.02 | 0.18 | 0.01 | 0.560 | O 71% |
| 100 | 16.96 to 17.14 | 0.22 | 0.03 | 0.556 | O 73% |
| 101 | 17.09 to 17.38 | 0.25 | 0.03 | 0.550 | O 72% |
| 102 | 17.23 to 17.46 | 0.25 | 0.02 | 0.547 | O 72% |
| 103 | 17.44 to 17.70 | 0.23 | 0.02 | 0.539 | O 70% |
| 104 | 17.61 to 17.88 | 0.29 | 0.05 | 0.531 | O 73% |
| 105 | 17.68 to 17.95 | 0.27 | 0.03 | 0.528 | O 73% |
| 106 | 17.83 to 18.07 | 0.28 | 0.03 | 0.524 | O 73% |
| 107 | 18.02 to 18.18 | 0.26 | 0.03 | 0.520 | O 73% |
| 108 | 18.12 to 18.35 | 0.27 | 0.03 | 0.516 | O 71% |
| 109 | 18.27 to 18.57 | 0.33 | 0.05 | 0.509 | O 72% |
| 110 | 18.32 to 18.65 | 0.35 | 0.04 | 0.506 | O 73% |
| 111 | 18.68 to 18.95 | 0.31 | 0.02 | 0.494 | O 71% |
| 112 | 18.90 to 19.16 | 0.31 | 0.04 | 0.485 | O 71% |
| 113 | 19.07 to 19.35 | 0.37 | 0.04 | 0.479 | O 71% |
| 114 | 19.25 to 19.55 | 0.41 | 0.03 | 0.473 | O 72% |
| 115 | 19.49 to 19.69 | 0.45 | 0.03 | 0.468 | O 73% |
| 116 | 19.63 to 19.88 | 0.45 | 0.02 | 0.463 | O 73% |
| 117 | 19.73 to 20.02 | 0.48 | 0.04 | 0.459 | O 73% |
| 118 | 19.82 to 20.26 | 0.39 | 0.03 | 0.452 | O 72% |
| 119 | 27.59 to 28.08 | −0.06 | 0.02 | 0.236 | O 73% |
| 120 | 29.22 to 29.41 | 0.45 | 0.05 | 0.206 | O 84% |
| 121 | 29.53 to 29.61 | 0.33 | 0.05 | 0.201 | O 84% |
| 122 | 29.59 to 29.87 | 0.36 | 0.03 | 0.198 | O 81% |
| 123 | 29.66 to 29.93 | 0.37 | 0.03 | 0.196 | O 80% |
| 124 | 30.00 to 30.14 | 0.32 | 0.04 | 0.191 | O 73% |
| 125 | 30.04 to 30.28 | 0.38 | 0.03 | 0.190 | O 77% |
| 126 | 30.24 to 30.36 | 0.39 | 0.02 | 0.188 | O 86% |
| 127 | 30.35 to 30.43 | 0.39 | 0.02 | 0.186 | O 84% |
| 128 | 30.45 to 30.62 | 0.36 | 0.01 | 0.183 | O 74% |
| 129 | 30.57 to 30.75 | 0.36 | 0.01 | 0.181 | O 81% |
| 130 | 30.76 to 31.05 | 0.35 | 0.04 | 0.177 | O 74% |
| 131 | 30.94 to 31.13 | 0.29 | 0.04 | 0.174 | O 74% |
| 132 | 31.09 to 31.31 | 0.32 | 0.04 | 0.172 | O 70% |
| 133 | 31.21 to 31.44 | 0.31 | 0.04 | 0.170 | O 72% |
| 134 | 31.34 to 31.61 | 0.38 | 0.03 | 0.167 | O 68% |
| 135 | 31.60 to 31.83 | 0.42 | 0.04 | 0.163 | O 65% |
| 136 | 31.81 to 31.99 | 0.43 | 0.04 | 0.160 | O 62% |
| 137 | 31.95 to 32.06 | 0.36 | 0.04 | 0.159 | O 62% |
| 138 | 32.05 to 32.24 | 0.38 | 0.03 | 0.157 | O 62% |
| 139 | 32.15 to 32.30 | 0.40 | 0.03 | 0.155 | O 61% |
| 140 | 32.31 to 32.75 | 0.46 | 0.03 | 0.150 | O 60% |
| 141 | 32.43 to 33.01 | 0.47 | 0.02 | 0.146 | O 60% |
| 142 | 32.77 to 33.19 | 0.46 | 0.03 | 0.143 | O 59% |
| 143 | 32.93 to 33.44 | 0.44 | 0.03 | 0.140 | O 59% |
| 144 | 33.23 to 33.65 | 0.44 | 0.02 | 0.137 | O 59% |
| 145 | 33.68 to 34.43 | 0.39 | 0.04 | 0.129 | O 60% |
| 146 | 33.99 to 35.01 | 0.40 | 0.05 | 0.123 | O 60% |
| 147 | 34.65 to 35.31 | 0.34 | 0.02 | 0.118 | O 60% |
| 148 | 35.21 to 35.59 | 0.34 | 0.03 | 0.112 | O 60% |
| 149 | 35.60 to 36.37 | 0.30 | 0.05 | 0.108 | O 61% |
| 150 | 35.76 to 36.78 | 0.30 | 0.06 | 0.105 | O 61% |

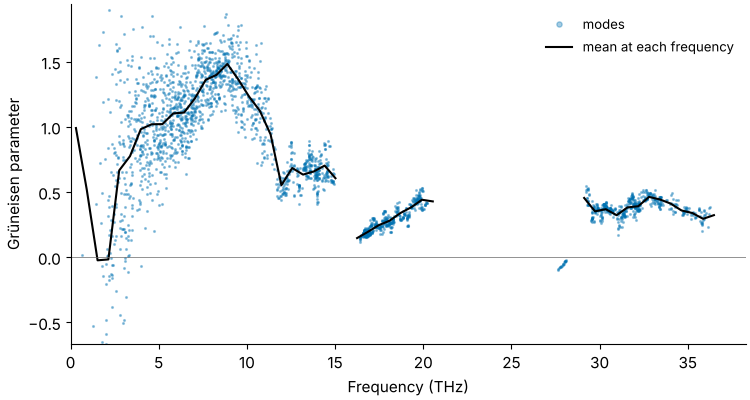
The volume Grüneisen parameters of 2,500 modes of F2 picked at random from the mesh, of which 30 lie outside the plot. A positive one softens as the crystal swells. Modes with a negative one hold 3.0% of the heat capacity at 300 K.

#### Expansion to first order

Warming at a fixed cell builds up a thermal pressure, positive in compression, whose slope with temperature is Σ c·γᵢ/V over the modes, where c is a mode's heat capacity. Letting the cell yield turns that into α = S·Σ c·γ/V. At 300 K, Cv = 1.9859 k per atom and V = 12.744 Å³ per atom, so Cv/V = 2.1515 MPa/K.

| Direction | γ, weighted by heat capacity | Thermal pressure's slope (MPa/K) | α (10⁻⁶/K) |
| --- | --- | --- | --- |
| xx | 0.784 | 1.687 | 7.52 |
| yy | 0.803 | 1.727 | 3.70 |
| zz | 1.045 | 2.249 | 11.81 |
| yz | 0.024 | 0.052 | 0.03 |
| xz | −0.007 | −0.015 | −0.85 |
| xy | 0.071 | 0.153 | 0.68 |

The first three add up to a volume coefficient of 23.0×10⁻⁶/K, and the shears are engineering strains. The tensor's principal values are 3.7, 7.5, 11.9×10⁻⁶/K. Zero-point motion alone swells the static cell by 0.77% in volume. The heat capacity at constant pressure adds T·V·α·C·α, which is 0.0127 k per atom at 300 K.

| T (K) | γ = αBV/Cv | α along a (10⁻⁶/K) | along b | along c | α volume | Volume over the static one (%) | Cp (J/(K mol of atoms)) |
| --- | --- | --- | --- | --- | --- | --- | --- |
| 30 | 0.493 | 0.64 | −0.79 | 0.80 | 0.56 | 0.773 | 0.706 |
| 40 | 0.634 | 1.16 | −1.09 | 1.51 | 1.46 | 0.774 | 1.424 |
| 50 | 0.732 | 1.68 | −1.14 | 2.29 | 2.70 | 0.776 | 2.274 |
| 75 | 0.872 | 2.91 | −0.61 | 4.27 | 6.44 | 0.788 | 4.565 |
| 100 | 0.929 | 3.94 | 0.20 | 6.06 | 10.10 | 0.808 | 6.715 |
| 125 | 0.946 | 4.76 | 0.96 | 7.50 | 13.16 | 0.838 | 8.600 |
| 150 | 0.944 | 5.42 | 1.60 | 8.62 | 15.60 | 0.874 | 10.231 |
| 200 | 0.919 | 6.38 | 2.57 | 10.16 | 19.09 | 0.961 | 12.884 |
| 250 | 0.888 | 7.04 | 3.24 | 11.12 | 21.40 | 1.063 | 14.954 |
| 300 | 0.861 | 7.52 | 3.73 | 11.76 | 23.03 | 1.174 | 16.617 |
| 350 | 0.839 | 7.89 | 4.11 | 12.21 | 24.23 | 1.292 | 17.971 |
| 400 | 0.821 | 8.18 | 4.40 | 12.54 | 25.15 | 1.416 | 19.080 |
| 450 | 0.807 | 8.41 | 4.64 | 12.79 | 25.87 | 1.543 | 19.991 |
| 500 | 0.796 | 8.60 | 4.83 | 12.98 | 26.43 | 1.674 | 20.743 |
| 600 | 0.779 | 8.87 | 5.10 | 13.26 | 27.26 | 1.943 | 21.887 |
| 700 | 0.769 | 9.06 | 5.29 | 13.44 | 27.81 | 2.218 | 22.698 |
| 800 | 0.761 | 9.19 | 5.43 | 13.56 | 28.20 | 2.499 | 23.293 |
| 900 | 0.756 | 9.28 | 5.52 | 13.65 | 28.48 | 2.782 | 23.743 |
| 1000 | 0.752 | 9.36 | 5.60 | 13.72 | 28.69 | 3.068 | 24.095 |

Under 30 K the mesh is too coarse for the few modes that count.

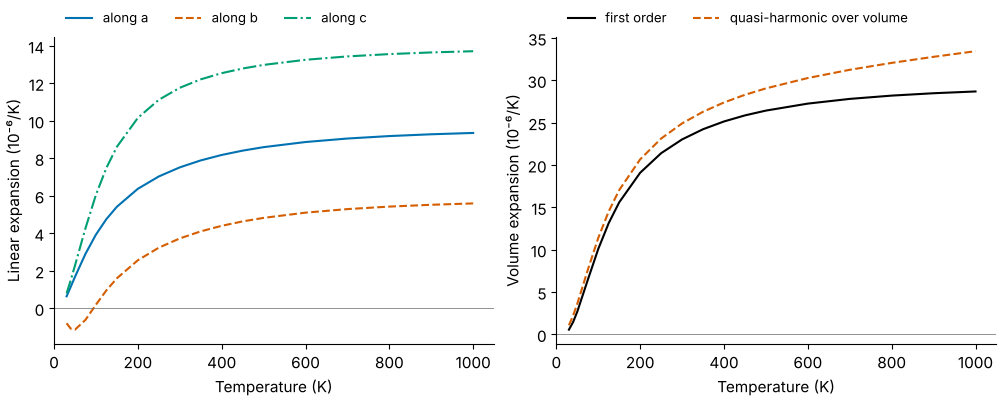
The coefficients of thermal expansion of F2, along the conventional cell's axes to first order (left) and of its volume (right). The quasi-harmonic curve ends where its least free energy leaves the volumes in the fit, or at 1,000 K.

#### The quasi-harmonic approximation over volume

At each of these volumes the cell's shape and the atoms were relaxed in the static potential, and the phonons were calculated again. Energies are in meV per atom, the static one being measured from the static minimum.

| Change (%) | Volume (Å³/atom) | Static energy | Static pressure (GPa) | Lowest mode (THz) | Mean (THz) | Phonons' free energy at 0 K | 300 K | 600 K | 900 K | In the fit |
| --- | --- | --- | --- | --- | --- | --- | --- | --- | --- | --- |
| −3.5 | 12.298 | 4.17 | 3.086 | 0.22i | 14.793 | 91.77 | 69.47 | −2.72 | −108.99 | yes |
| −2.0 | 12.489 | 1.33 | 1.699 | 0.21i | 14.669 | 91.00 | 68.40 | −4.44 | −111.43 | yes |
| −1.0 | 12.616 | 0.33 | 0.828 | 0.16i | 14.587 | 90.49 | 67.66 | −5.64 | −113.15 | yes |
| 0.0 | 12.744 | 0.00 | 0.000 | 0.19i | 14.506 | 89.99 | 66.91 | −6.87 | −114.90 | yes |
| 1.0 | 12.871 | 0.32 | −0.781 | 0.20i | 14.427 | 89.50 | 66.15 | −8.15 | −116.74 | yes |
| 2.0 | 12.999 | 1.23 | −1.507 | 0.18i | 14.350 | 89.02 | 65.37 | −9.46 | −118.63 | yes |
| 3.5 | 13.190 | 3.60 | −2.435 | 0.23i | 14.248 | 88.39 | 64.28 | −11.33 | −121.33 | yes |
| 5.0 | 13.381 | 6.97 | −3.207 | 0.27i | 14.160 | 87.84 | 63.34 | −12.94 | −123.65 | yes |
| 7.0 | 13.636 | 12.86 | −4.222 | 0.40i | 14.036 | 87.07 | 61.93 | −15.39 | −127.21 | yes |
| 9.5 | 13.954 | 22.25 | −5.240 | 0.36i | 13.909 | 86.28 | 60.61 | −17.62 | −130.43 | yes |

Modes that are imaginary or under 0.1 THz are left out of the sums, and take their entropy with them. So the fit uses the longest run of volumes round the static one in which a real lowest mode keeps a third of its frequency, the share that is left out changes by under 0.05%, the cell relaxed, and the results lie on smooth curves.

The static energy is fitted by a third-order Birch–Murnaghan curve, which gives the calculated pressures within 0.08 GPa, and the phonons' free energy by a parabola, which misses it at 300 K by at most 0.116 meV per atom. Their sum F is least at the equilibrium volume. There B = V·∂²F/∂V², α = (∂s/∂V)/B with s the entropy, and Cp = Cv + T·V·B·α².

| T (K) | Volume (Å³/atom) | B (GPa) | α volume (10⁻⁶/K) | The same to first order | Cp (J/(K mol of atoms)) |
| --- | --- | --- | --- | --- | --- |
| 0 | 12.8385 | 77.1 | 0.0 | 0.0 | 0.000 |
| 50 | 12.8393 | 77.0 | 3.6 | 2.7 | 2.320 |
| 75 | 12.8410 | 76.9 | 7.6 | 6.4 | 4.630 |
| 100 | 12.8439 | 76.7 | 11.4 | 10.1 | 6.788 |
| 125 | 12.8480 | 76.4 | 14.5 | 13.2 | 8.674 |
| 150 | 12.8534 | 76.2 | 17.1 | 15.6 | 10.302 |
| 200 | 12.8654 | 75.6 | 20.7 | 19.1 | 12.950 |
| 250 | 12.8795 | 75.0 | 23.1 | 21.4 | 15.016 |
| 300 | 12.8952 | 74.4 | 24.9 | 23.0 | 16.677 |
| 350 | 12.9118 | 73.8 | 26.3 | 24.2 | 18.031 |
| 400 | 12.9292 | 73.2 | 27.4 | 25.2 | 19.140 |
| 450 | 12.9470 | 72.6 | 28.3 | 25.9 | 20.050 |
| 500 | 12.9657 | 72.0 | 29.1 | 26.4 | 20.802 |
| 600 | 13.0042 | 70.8 | 30.3 | 27.3 | 21.947 |
| 700 | 13.0443 | 69.5 | 31.3 | 27.8 | 22.761 |
| 800 | 13.0858 | 68.3 | 32.1 | 28.2 | 23.360 |
| 900 | 13.1280 | 67.1 | 32.8 | 28.5 | 23.816 |
| 1000 | 13.1719 | 65.8 | 33.4 | 28.7 | 24.176 |

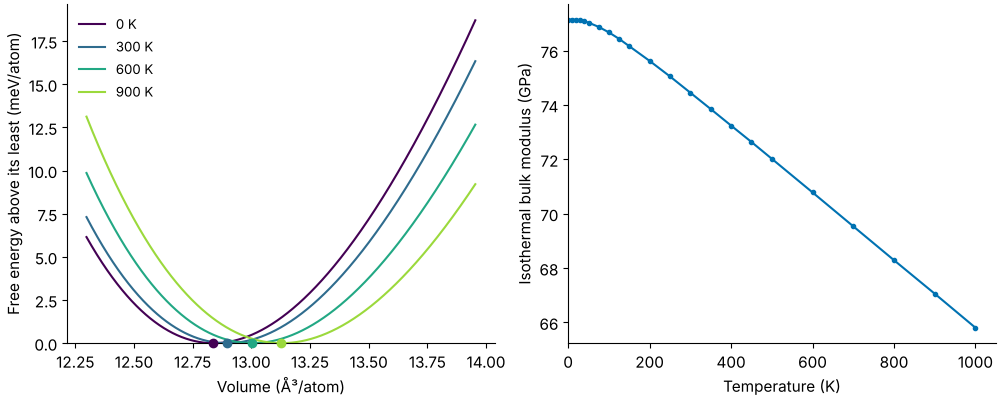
The fitted quasi-harmonic free energy of F2 against volume, each curve measured from its own lowest value, with a dot on each minimum that lies inside the range (left). The bulk modulus is the curvature at the minimum (right).

#### Error bars

The first-order calculation was repeated with a supercell of 1500 atoms, a mesh of 8×6×2 and strains of ±1.0%. Its lowest mode is 0.60 THz. At 300 K the two runs give the following.

| Run | α along a (10⁻⁶/K) | along b | along c | α volume | γ = αBV/Cv | Static B (GPa) | Cp (J/(K mol of atoms)) | Entropy (J/(K mol of atoms)) |
| --- | --- | --- | --- | --- | --- | --- | --- | --- |
| Main | 7.52 | 3.73 | 11.76 | 23.03 | 0.86 | 80.47 | 16.62 | 16.58 |
| Repeated | 7.72 | 3.58 | 11.97 | 23.36 | 0.87 | 80.35 | 16.62 | 16.59 |

The fit over volume was repeated without an outer volume.

| Fit | B (GPa) | α volume (10⁻⁶/K) |
| --- | --- | --- |
| All volumes | 74.45 | 24.92 |
| Without the smallest | 75.22 | 25.64 |
| Without the largest | 73.36 | 25.43 |

| Value | Source | Arithmetic | Change |
| --- | --- | --- | --- |
| Volume expansion, first order (10⁻⁶/K) | supercell, mesh and strain | 23.36 − 23.03 | 0.33 |
| Volume expansion, first order (10⁻⁶/K) | the two theories | 24.92 − 23.03 | 1.89 |
| Volume expansion, quasi-harmonic over volume (10⁻⁶/K) | the two theories | 23.03 − 24.92 | −1.89 |
| Volume expansion, quasi-harmonic over volume (10⁻⁶/K) | the fit's range | 25.64 − 24.92 | 0.72 |
| Grüneisen parameter, αBV/Cv | supercell, mesh and strain | 0.87 − 0.86 | 0.01 |
| Grüneisen parameter, αBV/Cv | the two theories | 1.89 × 0.0374, which is BV/Cv in 10⁶ K | 0.07 |
| Cp (J/(K mol of atoms)) | supercell, mesh and strain | 16.62 − 16.62 | 0.00 |
| Cp (J/(K mol of atoms)) | the expansion's bar | 2 × 1.92/23.03 × 0.11, which is Cp − Cv | 0.02 |
| Vibrational entropy (J/(K mol of atoms)) | supercell, mesh and strain | 16.59 − 16.58 | 0.01 |
| Static bulk modulus (GPa) | supercell, mesh and strain | 80.35 − 80.47 | −0.12 |
| Bulk modulus, quasi-harmonic over volume (GPa) | the fit's range | 73.36 − 74.45 | −1.09 |

A value's bar is the root of the sum of the squares of its changes, and at least one in the last place that is printed.

### The polymorph's values

| At 300 K | Value | Error bar | The bar covers |
| --- | --- | --- | --- |
| Volume expansion, first order (10⁻⁶/K) | 23.0 | ±1.9 | supercell, mesh and strain; the two theories |
| Volume expansion, quasi-harmonic over volume (10⁻⁶/K) | 24.9 | ±2.0 | the two theories; the fit's range |
| Grüneisen parameter, αBV/Cv | 0.86 | ±0.07 | supercell, mesh and strain; the two theories |
| Cp (J/(K mol of atoms)) | 16.62 | ±0.02 | supercell, mesh and strain; the expansion's bar |
| Vibrational entropy (J/(K mol of atoms)) | 16.58 | ±0.01 | supercell, mesh and strain |
| Static bulk modulus (GPa) | 80.5 | ±0.1 | supercell, mesh and strain |
| Bulk modulus, quasi-harmonic over volume (GPa) | 74.4 | ±1.1 | the fit's range |
| Cp (J/(g K)) | 0.704 | ±0.001 | supercell, mesh and strain; the expansion's bar |
| Debye temperature of the hot limit, from the mean square frequency (K) | 1100 | not calculated | nothing |

The linear expansion of F2 at 300 K, to first order and in 10⁻⁶/K, is:

| Run | Along a | Along b | Along c | Least principal value | Middle | Greatest |
| --- | --- | --- | --- | --- | --- | --- |
| Main | 7.5 | 3.7 | 11.8 | 3.7 | 7.5 | 11.9 |
| Repeated with other settings | 7.7 | 3.6 | 12.0 | 3.6 | 7.7 | 12.1 |

As a test, six supercells were drawn from the harmonic phonons' own distribution of displacements, with zero-point motion. This is the rms force that the harmonic constants miss in them, as a share of the whole, at the first of 100, 300 and 600 K where it passes 40%. The test's supercell is smaller than the phonons', and has harmonic constants of its own. A large share need not shift an element's mean frequency much.

| T (K) | All atoms of F2 | O | P | Ca | Sc |
| --- | --- | --- | --- | --- | --- |
| 600 | 29% | 32% | 23% | 42% | 30% |

No bar covers anharmonicity beyond the quasi-harmonic level or the functional's error. With the force constants interpolated between the supercell's own wave vectors, F2 has imaginary modes down to 0.19i THz, which are left out of any sum that meets them. At q = (1/24, −1/12, −1/8) in the conventional cell's reciprocal axes, interpolation gives 0.19i THz, and a supercell that holds that wave vector gives 0.54 THz. So that mode is an artefact of the interpolation. For Ca in F2 42% of the rms force isn't harmonic at 600 K, so that element's motion is rough from there. No separate long-range electric term is added to the phonons, so the splitting of longitudinal from transverse optical modes is missing at Γ and rough near it. Values above room temperature assume that the phase survives.

## Thermal conductivity of the lattice of polymorph F2

The phonons here are calculated in the learned interatomic potential that was used for the structure search.

Phonons carry heat in two ways. Each mode travels as a particle until it is scattered, which gives κ = Σ c·v·v·τ/V from its heat capacity c, group velocity v and lifetime τ. Where branches lie closer together than their widths, heat also passes between them like a wave. That second part, the coherence, comes from the terms of the Green–Kubo formula that join two different branches at one wave vector, each weighted by a Lorentzian of their difference in frequency with the sum of their widths. It is negligible in simple crystals, but its share grows with temperature, and it can dominate in large or soft cells. Both need the modes' widths, and so the cubic part of the energy.

Polymorph F2's values are those of ordering F2-1 (P1, 50 atoms) alone. It stands for 100% of the weight at 300 K, which is its own and that of any other orderings that weren't calculated and are assigned to it. It is periodic, so disorder among the sites isn't included.

### Polymorph F2

The structure (50 atoms in the primitive cell) is at rest in the potential, and its harmonic constants come from a supercell of 3400 atoms.

#### How anharmonic it is

Six supercells were drawn at each temperature from the harmonic phonons' own distribution of displacements, with zero-point motion and without modes under 0.3 THz. The measure is the rms of the force that the harmonic constants miss, over the rms of the whole force. The test's supercell is smaller than the phonons', and has harmonic constants of its own. Perturbation theory is taken here to be rough where that passes 0.4.

| T (K) | All atoms | O | P | Ca | Sc |
| --- | --- | --- | --- | --- | --- |
| 100 | 0.166 | 0.166 | 0.164 | 0.209 | 0.165 |
| 300 | 0.208 | 0.216 | 0.187 | 0.293 | 0.249 |
| 600 | 0.294 | 0.321 | 0.234 | 0.424 | 0.299 |

#### Third-order force constants

Each atom of the primitive cell was moved by ±0.03 Å along each axis, together with each atom within 4.83 Å of it, in a supercell of 200 atoms. That took 67,248 supercells. From the force F on a third atom, Φ = −[F(+,+) − F(+,−) − F(−,+) + F(−,−)]/(4h²), where h is the step. The constants were kept for the 32,840 ordered sets of three atoms, the first in the primitive cell, that all lie within that range of one another. They should not depend on the order of the three, and averaging over the orders changed them by 0.22%. They should also sum to zero over any one atom, since moving the whole crystal costs nothing. The cut-off breaks that rule slightly, and restoring it changed them by 0.65%.

#### Widths

A mode decays into two others, or merges with one, at a rate given by the golden rule, and its width is that rate over 2π. The sum runs over a mesh of 96 wave vectors, of which 50 are distinct, with tetrahedra for the conservation of energy. Natural isotopes add a width that doesn't depend on temperature. Widths here are full widths in THz, and a lifetime is τ = 1/(2π × width). These are the optical modes at Γ. The rule fails for a mode that is wider than its frequency, and overstates the isotopes' width in a flat branch. No separate long-range electric term is added to the phonons, so the splitting of longitudinal from transverse optical modes is missing at Γ and rough near it.

| Mode | THz | Width at 100 K | 300 K | 600 K | From isotopes | Lifetime at 300 K (ps) |
| --- | --- | --- | --- | --- | --- | --- |
| 4 | 1.86 | 0.0664 | 0.2491 | 0.5115 | 0.0001 | 0.639 |
| 5 | 2.14 | 0.0405 | 0.1644 | 0.3408 | 0.0001 | 0.968 |
| 6 | 2.36 | 0.0461 | 0.1863 | 0.3862 | 0.0000 | 0.854 |
| 7 | 2.46 | 0.0365 | 0.1481 | 0.3073 | 0.0001 | 1.07 |
| 8 | 2.60 | 0.0295 | 0.1237 | 0.2579 | 0.0001 | 1.29 |
| 9 | 2.81 | 0.0384 | 0.1547 | 0.3209 | 0.0001 | 1.03 |
| 10 | 2.99 | 0.0321 | 0.1309 | 0.2723 | 0.0001 | 1.21 |
| 11 | 3.26 | 0.0491 | 0.2100 | 0.4397 | 0.0002 | 0.757 |
| 12 | 3.37 | 0.0222 | 0.0962 | 0.2018 | 0.0002 | 1.65 |
| 13 | 3.43 | 0.0499 | 0.2098 | 0.4387 | 0.0003 | 0.757 |
| 14 | 3.49 | 0.0301 | 0.1260 | 0.2629 | 0.0004 | 1.26 |
| 15 | 3.63 | 0.0361 | 0.1506 | 0.3150 | 0.0002 | 1.06 |
| 16 | 3.75 | 0.0423 | 0.1591 | 0.3287 | 0.0001 | 0.999 |
| 17 | 4.01 | 0.0245 | 0.0978 | 0.2039 | 0.0008 | 1.61 |
| 18 | 4.03 | 0.0508 | 0.1919 | 0.3973 | 0.0005 | 0.827 |
| 19 | 4.14 | 0.0398 | 0.1528 | 0.3174 | 0.0005 | 1.04 |
| 20 | 4.18 | 0.0453 | 0.1700 | 0.3523 | 0.0004 | 0.934 |
| 21 | 4.36 | 0.0326 | 0.1292 | 0.2696 | 0.0008 | 1.23 |
| 22 | 4.50 | 0.0308 | 0.1255 | 0.2640 | 0.0007 | 1.26 |
| 23 | 4.68 | 0.0462 | 0.1749 | 0.3640 | 0.0006 | 0.907 |
| 24 | 4.73 | 0.0409 | 0.1509 | 0.3127 | 0.0004 | 1.05 |
| 25 | 4.79 | 0.0426 | 0.1579 | 0.3275 | 0.0003 | 1.01 |
| 26 | 4.81 | 0.0434 | 0.1624 | 0.3383 | 0.0002 | 0.978 |
| 27 | 4.97 | 0.0440 | 0.1661 | 0.3460 | 0.0005 | 0.956 |
| 28 | 5.20 | 0.0506 | 0.1838 | 0.3808 | 0.0005 | 0.864 |
| 29 | 5.23 | 0.0651 | 0.2284 | 0.4718 | 0.0007 | 0.695 |
| 30 | 5.31 | 0.0295 | 0.1148 | 0.2413 | 0.0003 | 1.38 |
| 31 | 5.47 | 0.0360 | 0.1383 | 0.2890 | 0.0012 | 1.14 |
| 32 | 5.54 | 0.0514 | 0.1761 | 0.3625 | 0.0006 | 0.901 |
| 33 | 5.73 | 0.0928 | 0.2843 | 0.5767 | 0.0005 | 0.559 |
| 34 | 5.81 | 0.0708 | 0.2244 | 0.4569 | 0.0013 | 0.705 |
| 35 | 5.94 | 0.0721 | 0.2311 | 0.4716 | 0.0009 | 0.686 |
| 36 | 5.98 | 0.0576 | 0.1854 | 0.3785 | 0.0010 | 0.854 |
| 37 | 6.12 | 0.0422 | 0.1470 | 0.3048 | 0.0002 | 1.08 |
| 38 | 6.19 | 0.0677 | 0.2251 | 0.4621 | 0.0026 | 0.699 |
| 39 | 6.30 | 0.0653 | 0.2139 | 0.4388 | 0.0011 | 0.740 |
| 40 | 6.41 | 0.0717 | 0.2330 | 0.4777 | 0.0023 | 0.676 |
| 41 | 6.52 | 0.0661 | 0.2224 | 0.4586 | 0.0004 | 0.714 |
| 42 | 6.57 | 0.0641 | 0.2101 | 0.4309 | 0.0015 | 0.752 |
| 43 | 6.65 | 0.0672 | 0.2277 | 0.4702 | 0.0005 | 0.697 |
| 44 | 6.77 | 0.0582 | 0.2146 | 0.4497 | 0.0006 | 0.739 |
| 45 | 6.92 | 0.0690 | 0.2235 | 0.4589 | 0.0026 | 0.704 |
| 46 | 7.00 | 0.0706 | 0.2257 | 0.4624 | 0.0010 | 0.702 |
| 47 | 7.11 | 0.0592 | 0.2071 | 0.4312 | 0.0022 | 0.760 |
| 48 | 7.19 | 0.0644 | 0.2112 | 0.4355 | 0.0011 | 0.750 |
| 49 | 7.26 | 0.0493 | 0.1709 | 0.3550 | 0.0027 | 0.917 |
| 50 | 7.32 | 0.0636 | 0.2195 | 0.4567 | 0.0014 | 0.721 |
| 51 | 7.50 | 0.0543 | 0.1948 | 0.4082 | 0.0008 | 0.814 |
| 52 | 7.58 | 0.0588 | 0.2026 | 0.4221 | 0.0012 | 0.781 |
| 53 | 7.70 | 0.0776 | 0.2560 | 0.5287 | 0.0021 | 0.617 |
| 54 | 7.80 | 0.0502 | 0.1688 | 0.3515 | 0.0027 | 0.928 |
| 55 | 7.92 | 0.0679 | 0.2170 | 0.4482 | 0.0025 | 0.725 |
| 56 | 7.95 | 0.0570 | 0.1789 | 0.3677 | 0.0011 | 0.884 |
| 57 | 8.01 | 0.0744 | 0.2364 | 0.4875 | 0.0022 | 0.667 |
| 58 | 8.24 | 0.0697 | 0.2243 | 0.4635 | 0.0017 | 0.704 |
| 59 | 8.34 | 0.0784 | 0.2453 | 0.5068 | 0.0044 | 0.637 |
| 60 | 8.49 | 0.0826 | 0.2501 | 0.5131 | 0.0024 | 0.630 |
| 61 | 8.59 | 0.0744 | 0.2412 | 0.5023 | 0.0011 | 0.657 |
| 62 | 8.71 | 0.0749 | 0.2570 | 0.5427 | 0.0019 | 0.615 |
| 63 | 8.79 | 0.0883 | 0.2803 | 0.5852 | 0.0032 | 0.561 |
| 64 | 8.96 | 0.0840 | 0.2721 | 0.5713 | 0.0026 | 0.579 |
| 65 | 9.01 | 0.0743 | 0.2215 | 0.4558 | 0.0010 | 0.715 |
| 66 | 9.28 | 0.0701 | 0.2302 | 0.4851 | 0.0011 | 0.688 |
| 67 | 9.56 | 0.0925 | 0.2691 | 0.5561 | 0.0014 | 0.588 |
| 68 | 9.57 | 0.1373 | 0.3669 | 0.7387 | 0.0015 | 0.432 |
| 69 | 9.72 | 0.0664 | 0.2107 | 0.4421 | 0.0003 | 0.754 |
| 70 | 9.85 | 0.0868 | 0.2677 | 0.5610 | 0.0065 | 0.580 |
| 71 | 10.16 | 0.1005 | 0.2838 | 0.5845 | 0.0007 | 0.559 |
| 72 | 10.27 | 0.0921 | 0.2667 | 0.5503 | 0.0020 | 0.592 |
| 73 | 10.43 | 0.1009 | 0.2783 | 0.5675 | 0.0025 | 0.567 |
| 74 | 10.76 | 0.0905 | 0.2524 | 0.5203 | 0.0005 | 0.629 |
| 75 | 10.84 | 0.0986 | 0.2668 | 0.5413 | 0.0005 | 0.595 |
| 76 | 11.12 | 0.1091 | 0.2791 | 0.5601 | 0.0003 | 0.570 |
| 77 | 11.65 | 0.0934 | 0.2313 | 0.4604 | 0.0004 | 0.687 |
| 78 | 11.84 | 0.1109 | 0.2647 | 0.5236 | 0.0003 | 0.600 |
| 79 | 12.03 | 0.1094 | 0.2651 | 0.5272 | 0.0004 | 0.599 |
| 80 | 12.31 | 0.0870 | 0.2083 | 0.4129 | 0.0012 | 0.759 |
| 81 | 12.61 | 0.1381 | 0.3273 | 0.6486 | 0.0023 | 0.483 |
| 82 | 12.90 | 0.1346 | 0.3056 | 0.5994 | 0.0007 | 0.520 |
| 83 | 13.19 | 0.1122 | 0.2590 | 0.5109 | 0.0010 | 0.612 |
| 84 | 13.29 | 0.1278 | 0.2782 | 0.5408 | 0.0017 | 0.569 |
| 85 | 13.39 | 0.1115 | 0.2515 | 0.4936 | 0.0013 | 0.630 |
| 86 | 13.50 | 0.1095 | 0.2547 | 0.5049 | 0.0028 | 0.618 |
| 87 | 13.71 | 0.1149 | 0.2479 | 0.4808 | 0.0022 | 0.636 |
| 88 | 13.85 | 0.1138 | 0.2424 | 0.4689 | 0.0042 | 0.645 |
| 89 | 13.99 | 0.1031 | 0.2209 | 0.4277 | 0.0060 | 0.701 |
| 90 | 14.14 | 0.1473 | 0.3175 | 0.6166 | 0.0015 | 0.499 |
| 91 | 14.33 | 0.1522 | 0.3166 | 0.6078 | 0.0005 | 0.502 |
| 92 | 14.37 | 0.1467 | 0.3102 | 0.5985 | 0.0003 | 0.513 |
| 93 | 14.64 | 0.1643 | 0.3314 | 0.6342 | 0.0015 | 0.478 |
| 94 | 14.92 | 0.1766 | 0.3526 | 0.6749 | 0.0029 | 0.448 |
| 95 | 16.38 | 0.0721 | 0.1510 | 0.2899 | 0.0000 | 1.05 |
| 96 | 16.53 | 0.0850 | 0.1709 | 0.3250 | 0.0000 | 0.931 |
| 97 | 16.62 | 0.0845 | 0.1655 | 0.3140 | 0.0038 | 0.940 |
| 98 | 16.82 | 0.1013 | 0.1981 | 0.3751 | 0.0001 | 0.803 |
| 99 | 16.85 | 0.0822 | 0.1494 | 0.2784 | 0.0055 | 1.03 |
| 100 | 16.95 | 0.1066 | 0.2128 | 0.4038 | 0.0018 | 0.741 |
| 101 | 17.08 | 0.0925 | 0.1706 | 0.3189 | 0.0036 | 0.914 |
| 102 | 17.22 | 0.1141 | 0.2018 | 0.3733 | 0.0006 | 0.786 |
| 103 | 17.55 | 0.1269 | 0.2183 | 0.4008 | 0.0028 | 0.720 |
| 104 | 17.61 | 0.1052 | 0.1853 | 0.3428 | 0.0018 | 0.851 |
| 105 | 17.67 | 0.1453 | 0.2478 | 0.4544 | 0.0014 | 0.639 |
| 106 | 17.82 | 0.1144 | 0.2000 | 0.3717 | 0.0024 | 0.786 |
| 107 | 18.08 | 0.1374 | 0.2347 | 0.4297 | 0.0047 | 0.665 |
| 108 | 18.17 | 0.0968 | 0.1655 | 0.3068 | 0.0034 | 0.943 |
| 109 | 18.51 | 0.1183 | 0.2008 | 0.3676 | 0.0037 | 0.778 |
| 110 | 18.60 | 0.1137 | 0.1935 | 0.3537 | 0.0047 | 0.803 |
| 111 | 18.69 | 0.1253 | 0.2141 | 0.3947 | 0.0023 | 0.735 |
| 112 | 18.93 | 0.1513 | 0.2546 | 0.4707 | 0.0019 | 0.621 |
| 113 | 19.06 | 0.1132 | 0.1975 | 0.3686 | 0.0016 | 0.799 |
| 114 | 19.23 | 0.1440 | 0.2463 | 0.4546 | 0.0005 | 0.645 |
| 115 | 19.60 | 0.1412 | 0.2340 | 0.4305 | 0.0087 | 0.656 |
| 116 | 19.79 | 0.1473 | 0.2566 | 0.4807 | 0.0061 | 0.606 |
| 117 | 19.91 | 0.1294 | 0.2432 | 0.4768 | 0.0029 | 0.647 |
| 118 | 20.14 | 0.1357 | 0.2444 | 0.4655 | 0.0035 | 0.642 |
| 119 | 27.58 | 0.0232 | 0.0622 | 0.1310 | 0.0000 | 2.56 |
| 120 | 29.21 | 0.0433 | 0.0750 | 0.1378 | 0.0000 | 2.12 |
| 121 | 29.56 | 0.0717 | 0.1304 | 0.2429 | 0.0610 | 0.832 |
| 122 | 29.58 | 0.0998 | 0.1471 | 0.2527 | 0.1583 | 0.521 |
| 123 | 29.74 | 0.0378 | 0.0804 | 0.1571 | 0.0235 | 1.53 |
| 124 | 30.12 | 0.0398 | 0.0793 | 0.1513 | 0.0821 | 0.986 |
| 125 | 30.19 | 0.0289 | 0.0561 | 0.1067 | 0.0028 | 2.70 |
| 126 | 30.27 | 0.0411 | 0.0807 | 0.1535 | 0.0508 | 1.21 |
| 127 | 30.39 | 0.0383 | 0.0703 | 0.1313 | 0.0764 | 1.09 |
| 128 | 30.42 | 0.0297 | 0.0607 | 0.1168 | 0.0098 | 2.26 |
| 129 | 30.52 | 0.0283 | 0.0562 | 0.1076 | 0.0054 | 2.58 |
| 130 | 30.76 | 0.0451 | 0.1010 | 0.1995 | 0.0012 | 1.56 |
| 131 | 30.92 | 0.0224 | 0.0537 | 0.1078 | 0.0019 | 2.86 |
| 132 | 31.08 | 0.0277 | 0.0616 | 0.1207 | 0.0122 | 2.16 |
| 133 | 31.19 | 0.0226 | 0.0501 | 0.0987 | 0.0302 | 1.98 |
| 134 | 31.33 | 0.0317 | 0.0771 | 0.1545 | 0.0154 | 1.72 |
| 135 | 31.67 | 0.0814 | 0.1407 | 0.2535 | 0.0080 | 1.07 |
| 136 | 31.82 | 0.0577 | 0.1091 | 0.2032 | 0.0004 | 1.45 |
| 137 | 31.97 | 0.0565 | 0.1022 | 0.1879 | 0.0043 | 1.49 |
| 138 | 32.00 | 0.1405 | 0.2130 | 0.3668 | 0.0542 | 0.596 |
| 139 | 32.25 | 0.0288 | 0.0651 | 0.1262 | 0.0221 | 1.83 |
| 140 | 32.29 | 0.0367 | 0.0852 | 0.1654 | 0.0025 | 1.81 |
| 141 | 32.60 | 0.0502 | 0.1050 | 0.1972 | 0.0046 | 1.45 |
| 142 | 32.72 | 0.0398 | 0.0803 | 0.1490 | 0.0058 | 1.85 |
| 143 | 32.90 | 0.0393 | 0.0872 | 0.1654 | 0.0073 | 1.69 |
| 144 | 33.20 | 0.0513 | 0.0976 | 0.1776 | 0.0024 | 1.59 |
| 145 | 33.68 | 0.0901 | 0.1755 | 0.3227 | 0.0000 | 0.907 |
| 146 | 34.50 | 0.0841 | 0.1482 | 0.2599 | 0.0009 | 1.07 |
| 147 | 34.90 | 0.1345 | 0.2445 | 0.4322 | 0.0045 | 0.639 |
| 148 | 35.23 | 0.1192 | 0.2194 | 0.3891 | 0.0003 | 0.725 |
| 149 | 35.54 | 0.1316 | 0.2326 | 0.4073 | 0.0003 | 0.683 |
| 150 | 36.38 | 0.1396 | 0.2372 | 0.4100 | 0.0023 | 0.664 |

Over the whole mesh at 300 K, with the branches numbered by frequency and the means weighted by heat capacity:

| Branch | Mean THz | Heat capacity (kJ/(m³ K)) | Mean speed (km/s) | Mean width (THz) | Particle conductivity (mW/(m K)) |
| --- | --- | --- | --- | --- | --- |
| 1 | 1.71 | 21.3 | 1.634 | 0.1466 | 83.8 |
| 2 | 1.89 | 21.3 | 1.679 | 0.1215 | 121.1 |
| 3 | 2.16 | 21.2 | 1.470 | 0.1272 | 84.0 |
| 4 | 2.35 | 21.4 | 1.225 | 0.1330 | 23.9 |
| 5 | 2.52 | 21.4 | 1.107 | 0.1289 | 17.9 |
| 6 | 2.70 | 21.3 | 0.861 | 0.1264 | 11.4 |
| 7 | 2.84 | 21.3 | 1.030 | 0.1214 | 13.3 |
| 8 | 2.99 | 21.3 | 0.902 | 0.1352 | 10.8 |
| 9 | 3.14 | 21.2 | 0.930 | 0.1308 | 11.6 |
| 10 | 3.27 | 21.2 | 0.672 | 0.1293 | 5.6 |
| 11 | 3.38 | 21.1 | 0.686 | 0.1317 | 5.1 |
| 12 | 3.52 | 21.1 | 0.754 | 0.1357 | 6.2 |
| 13 | 3.63 | 21.1 | 0.846 | 0.1274 | 8.2 |
| 14 | 3.75 | 21.0 | 0.775 | 0.1384 | 6.6 |
| 15 | 3.86 | 21.0 | 0.712 | 0.1444 | 5.1 |
| 16 | 3.97 | 21.0 | 0.682 | 0.1464 | 4.8 |
| 17 | 4.08 | 20.9 | 0.757 | 0.1571 | 5.2 |
| 18 | 4.20 | 20.9 | 0.714 | 0.1666 | 4.2 |
| 19 | 4.30 | 20.8 | 0.758 | 0.1657 | 5.0 |
| 20 | 4.41 | 20.8 | 0.669 | 0.1733 | 3.7 |
| 21 | 4.53 | 20.7 | 0.631 | 0.1701 | 3.6 |
| 22 | 4.64 | 20.7 | 0.655 | 0.1695 | 3.4 |
| 23 | 4.76 | 20.6 | 0.580 | 0.1826 | 2.7 |
| 24 | 4.88 | 20.6 | 0.538 | 0.1727 | 2.5 |
| 25 | 4.99 | 20.6 | 0.624 | 0.1792 | 3.1 |
| 26 | 5.08 | 20.5 | 0.628 | 0.1805 | 3.1 |
| 27 | 5.18 | 20.5 | 0.569 | 0.1726 | 2.6 |
| 28 | 5.27 | 20.4 | 0.559 | 0.1795 | 2.4 |
| 29 | 5.36 | 20.4 | 0.563 | 0.1802 | 2.5 |
| 30 | 5.47 | 20.3 | 0.607 | 0.1811 | 2.8 |
| 31 | 5.56 | 20.3 | 0.531 | 0.1748 | 2.2 |
| 32 | 5.66 | 20.2 | 0.495 | 0.1789 | 1.8 |
| 33 | 5.75 | 20.2 | 0.470 | 0.1841 | 1.9 |
| 34 | 5.86 | 20.1 | 0.513 | 0.1782 | 2.2 |
| 35 | 5.96 | 20.1 | 0.500 | 0.1927 | 1.8 |
| 36 | 6.06 | 20.0 | 0.608 | 0.1967 | 2.5 |
| 37 | 6.15 | 20.0 | 0.452 | 0.2049 | 1.4 |
| 38 | 6.25 | 20.0 | 0.468 | 0.2046 | 1.5 |
| 39 | 6.35 | 19.9 | 0.544 | 0.2011 | 2.0 |
| 40 | 6.45 | 19.8 | 0.518 | 0.2066 | 1.8 |
| 41 | 6.53 | 19.8 | 0.456 | 0.1996 | 1.4 |
| 42 | 6.63 | 19.7 | 0.489 | 0.2085 | 1.5 |
| 43 | 6.74 | 19.7 | 0.434 | 0.2080 | 1.2 |
| 44 | 6.84 | 19.6 | 0.425 | 0.2054 | 1.2 |
| 45 | 6.94 | 19.6 | 0.422 | 0.2069 | 1.1 |
| 46 | 7.04 | 19.5 | 0.452 | 0.2142 | 1.2 |
| 47 | 7.14 | 19.5 | 0.422 | 0.2186 | 1.0 |
| 48 | 7.25 | 19.4 | 0.450 | 0.2256 | 1.1 |
| 49 | 7.33 | 19.3 | 0.482 | 0.2180 | 1.4 |
| 50 | 7.43 | 19.3 | 0.450 | 0.2175 | 1.2 |
| 51 | 7.54 | 19.2 | 0.541 | 0.2264 | 1.8 |
| 52 | 7.66 | 19.1 | 0.533 | 0.2254 | 1.6 |
| 53 | 7.77 | 19.1 | 0.418 | 0.2267 | 0.9 |
| 54 | 7.89 | 19.0 | 0.465 | 0.2271 | 1.2 |
| 55 | 8.00 | 18.9 | 0.521 | 0.2269 | 1.5 |
| 56 | 8.10 | 18.9 | 0.440 | 0.2403 | 1.0 |
| 57 | 8.21 | 18.8 | 0.459 | 0.2284 | 1.2 |
| 58 | 8.34 | 18.7 | 0.533 | 0.2345 | 1.5 |
| 59 | 8.44 | 18.7 | 0.461 | 0.2442 | 1.1 |
| 60 | 8.56 | 18.6 | 0.544 | 0.2447 | 1.5 |
| 61 | 8.68 | 18.5 | 0.486 | 0.2548 | 1.2 |
| 62 | 8.80 | 18.4 | 0.468 | 0.2627 | 1.0 |
| 63 | 8.92 | 18.3 | 0.519 | 0.2698 | 1.3 |
| 64 | 9.07 | 18.2 | 0.446 | 0.2837 | 0.9 |
| 65 | 9.21 | 18.1 | 0.493 | 0.2825 | 1.0 |
| 66 | 9.36 | 18.0 | 0.429 | 0.2654 | 0.9 |
| 67 | 9.51 | 17.9 | 0.417 | 0.2831 | 0.7 |
| 68 | 9.65 | 17.8 | 0.439 | 0.2853 | 0.9 |
| 69 | 9.80 | 17.7 | 0.484 | 0.2934 | 1.1 |
| 70 | 9.96 | 17.6 | 0.608 | 0.2844 | 1.6 |
| 71 | 10.14 | 17.5 | 0.474 | 0.2897 | 1.0 |
| 72 | 10.29 | 17.4 | 0.506 | 0.2776 | 1.1 |
| 73 | 10.43 | 17.3 | 0.546 | 0.2856 | 1.5 |
| 74 | 10.63 | 17.1 | 0.673 | 0.2647 | 2.1 |
| 75 | 10.77 | 17.0 | 0.778 | 0.2739 | 2.8 |
| 76 | 10.98 | 16.9 | 0.874 | 0.2823 | 3.6 |
| 77 | 11.27 | 16.6 | 1.075 | 0.2870 | 4.4 |
| 78 | 11.63 | 16.4 | 1.057 | 0.2600 | 5.5 |
| 79 | 11.95 | 16.1 | 0.579 | 0.2006 | 1.9 |
| 80 | 12.25 | 15.9 | 0.457 | 0.2884 | 1.3 |
| 81 | 12.49 | 15.7 | 0.426 | 0.2985 | 0.6 |
| 82 | 12.67 | 15.6 | 0.515 | 0.2907 | 1.3 |
| 83 | 13.00 | 15.3 | 0.341 | 0.3006 | 0.8 |
| 84 | 13.24 | 15.1 | 0.238 | 0.2864 | 0.2 |
| 85 | 13.41 | 15.0 | 0.315 | 0.2739 | 0.4 |
| 86 | 13.52 | 14.9 | 0.325 | 0.2746 | 0.4 |
| 87 | 13.66 | 14.8 | 0.268 | 0.2791 | 0.3 |
| 88 | 13.82 | 14.6 | 0.300 | 0.2516 | 0.3 |
| 89 | 13.93 | 14.6 | 0.261 | 0.2833 | 0.2 |
| 90 | 14.02 | 14.5 | 0.304 | 0.2705 | 0.4 |
| 91 | 14.19 | 14.3 | 0.410 | 0.3071 | 0.5 |
| 92 | 14.45 | 14.1 | 0.286 | 0.3233 | 0.3 |
| 93 | 14.57 | 14.0 | 0.315 | 0.3302 | 0.3 |
| 94 | 14.85 | 13.8 | 0.330 | 0.3351 | 0.3 |
| 95 | 16.44 | 12.5 | 0.134 | 0.1604 | 0.1 |
| 96 | 16.63 | 12.4 | 0.213 | 0.1585 | 0.2 |
| 97 | 16.74 | 12.3 | 0.278 | 0.1705 | 0.4 |
| 98 | 16.87 | 12.2 | 0.161 | 0.1790 | 0.1 |
| 99 | 16.95 | 12.1 | 0.191 | 0.1761 | 0.2 |
| 100 | 17.07 | 12.0 | 0.217 | 0.1908 | 0.2 |
| 101 | 17.24 | 11.9 | 0.281 | 0.1992 | 0.3 |
| 102 | 17.33 | 11.8 | 0.261 | 0.2018 | 0.3 |
| 103 | 17.55 | 11.7 | 0.278 | 0.2063 | 0.3 |
| 104 | 17.76 | 11.5 | 0.282 | 0.2453 | 0.3 |
| 105 | 17.84 | 11.4 | 0.324 | 0.2259 | 0.4 |
| 106 | 17.96 | 11.4 | 0.326 | 0.2199 | 0.4 |
| 107 | 18.08 | 11.3 | 0.262 | 0.2190 | 0.2 |
| 108 | 18.20 | 11.2 | 0.312 | 0.2097 | 0.4 |
| 109 | 18.39 | 11.0 | 0.306 | 0.2092 | 0.3 |
| 110 | 18.47 | 11.0 | 0.332 | 0.2054 | 0.4 |
| 111 | 18.81 | 10.7 | 0.289 | 0.2249 | 0.3 |
| 112 | 19.07 | 10.5 | 0.298 | 0.2231 | 0.3 |
| 113 | 19.25 | 10.4 | 0.304 | 0.2287 | 0.3 |
| 114 | 19.43 | 10.2 | 0.408 | 0.2663 | 0.5 |
| 115 | 19.58 | 10.1 | 0.352 | 0.2524 | 0.4 |
| 116 | 19.72 | 10.0 | 0.331 | 0.2584 | 0.3 |
| 117 | 19.85 | 9.9 | 0.350 | 0.2570 | 0.3 |
| 118 | 20.04 | 9.8 | 0.404 | 0.2450 | 0.4 |
| 119 | 27.87 | 5.1 | 0.468 | 0.1025 | 0.8 |
| 120 | 29.32 | 4.5 | 0.247 | 0.1551 | 0.1 |
| 121 | 29.56 | 4.4 | 0.104 | 0.2284 | 0.0 |
| 122 | 29.72 | 4.3 | 0.311 | 0.1332 | 0.2 |
| 123 | 29.83 | 4.2 | 0.325 | 0.1245 | 0.3 |
| 124 | 30.08 | 4.1 | 0.155 | 0.1357 | 0.1 |
| 125 | 30.17 | 4.1 | 0.262 | 0.1205 | 0.2 |
| 126 | 30.29 | 4.1 | 0.160 | 0.1518 | 0.1 |
| 127 | 30.39 | 4.0 | 0.149 | 0.1300 | 0.1 |
| 128 | 30.56 | 4.0 | 0.212 | 0.1024 | 0.2 |
| 129 | 30.66 | 3.9 | 0.213 | 0.1281 | 0.1 |
| 130 | 30.90 | 3.8 | 0.329 | 0.0883 | 0.3 |
| 131 | 31.06 | 3.8 | 0.283 | 0.0820 | 0.3 |
| 132 | 31.20 | 3.7 | 0.288 | 0.0794 | 0.3 |
| 133 | 31.33 | 3.7 | 0.337 | 0.0890 | 0.3 |
| 134 | 31.50 | 3.6 | 0.386 | 0.0910 | 0.5 |
| 135 | 31.72 | 3.5 | 0.443 | 0.1084 | 0.5 |
| 136 | 31.89 | 3.5 | 0.263 | 0.1179 | 0.2 |
| 137 | 32.01 | 3.4 | 0.213 | 0.1554 | 0.1 |
| 138 | 32.13 | 3.4 | 0.312 | 0.1133 | 0.2 |
| 139 | 32.24 | 3.4 | 0.260 | 0.1100 | 0.1 |
| 140 | 32.59 | 3.2 | 0.564 | 0.0986 | 0.7 |
| 141 | 32.80 | 3.2 | 0.539 | 0.1004 | 0.7 |
| 142 | 33.00 | 3.1 | 0.435 | 0.1093 | 0.4 |
| 143 | 33.22 | 3.0 | 0.508 | 0.1249 | 0.5 |
| 144 | 33.49 | 3.0 | 0.515 | 0.1370 | 0.4 |
| 145 | 34.06 | 2.8 | 0.863 | 0.1762 | 1.3 |
| 146 | 34.52 | 2.7 | 1.060 | 0.1787 | 1.1 |
| 147 | 34.89 | 2.6 | 0.717 | 0.2536 | 0.5 |
| 148 | 35.39 | 2.4 | 0.708 | 0.2165 | 0.5 |
| 149 | 35.77 | 2.3 | 1.002 | 0.2261 | 1.0 |
| 150 | 36.05 | 2.3 | 1.134 | 0.2325 | 1.1 |

The heat capacity comes to 2.15 MJ/(m³ K), and the last column to 0.573 W/(m K). The mean mode moves at 0.56 km/s and has a width of 0.21 THz, against a mean spacing between branches of 36.78/150 = 0.25 THz. Weighted by the particle conductivity, the median speed is 2.28 km/s, the median lifetime 1.8 ps and the median mean free path 4.2 nm.

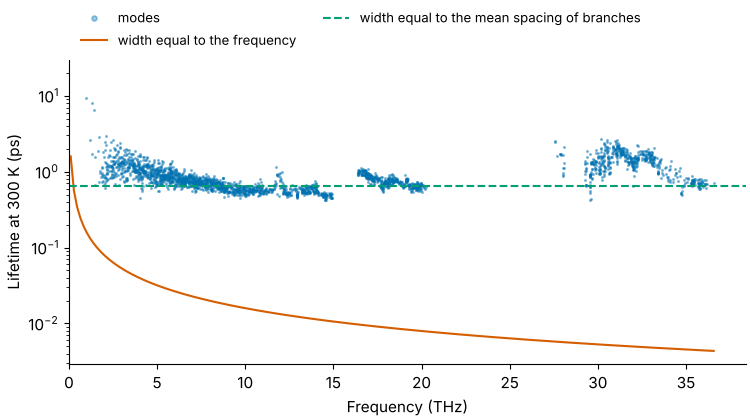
The lifetimes at 300 K of 2,500 modes of F2, picked at random from the mesh's distinct wave vectors. Modes below the dashed line overlap their neighbours, as do some above it where branches crowd. Below the solid line a mode would hardly oscillate, and none of those drawn lies there.

#### The conductivity

Conductivities are in W/(m K). x, y and z are the Cartesian axes in which the conventional cell's unit vectors are a = (−1.000, 0.000, 0.000), b = (0.037, 0.999, 0.000), c = (−0.001, −0.077, −0.997).

| T (K) | xx | yy | zz | yz | xz | xy | Mean as particles | Mean between branches | Mean in total | Width ÷ frequency, capped at 100%, mean by heat capacity |
| --- | --- | --- | --- | --- | --- | --- | --- | --- | --- | --- |
| 50 | 5.588 | 4.030 | 4.931 | 0.004 | 0.122 | −0.214 | 4.810 | 0.040 | 4.850 | 0.4% |
| 100 | 2.377 | 1.716 | 1.945 | −0.006 | 0.040 | −0.041 | 1.780 | 0.233 | 2.013 | 1.0% |
| 150 | 1.795 | 1.349 | 1.473 | −0.005 | 0.035 | 0.004 | 1.128 | 0.411 | 1.539 | 1.6% |
| 200 | 1.580 | 1.234 | 1.320 | −0.003 | 0.036 | 0.022 | 0.841 | 0.537 | 1.378 | 2.0% |
| 300 | 1.412 | 1.165 | 1.222 | 0.001 | 0.038 | 0.036 | 0.573 | 0.693 | 1.266 | 2.9% |
| 400 | 1.346 | 1.150 | 1.194 | 0.005 | 0.038 | 0.040 | 0.444 | 0.786 | 1.230 | 3.6% |
| 500 | 1.310 | 1.148 | 1.183 | 0.008 | 0.037 | 0.041 | 0.366 | 0.848 | 1.214 | 4.3% |
| 600 | 1.284 | 1.149 | 1.177 | 0.009 | 0.035 | 0.041 | 0.313 | 0.891 | 1.204 | 5.0% |
| 750 | 1.256 | 1.151 | 1.171 | 0.011 | 0.033 | 0.041 | 0.256 | 0.936 | 1.193 | 6.1% |
| 900 | 1.236 | 1.153 | 1.165 | 0.011 | 0.030 | 0.040 | 0.217 | 0.968 | 1.185 | 7.2% |

At 300 K the principal values are 1.16, 1.22 and 1.42, and the terms between branches give 55% of the mean. From 300 to 600 K the mean goes as T to the power −0.07, where particles with a classical heat capacity would give −1. The value at 50 K hangs on few modes, and is the least sure.

With the heat capacity C, the mean conductivity gives the diffusivity κ/C, which sets how fast a change of temperature spreads, and the effusivity √(κC), which sets how much heat a surface takes up.

| T (K) | κ (W/(m K)) | C (MJ/(m³ K)) | Diffusivity (mm²/s) | Effusivity (W √s/(m² K)) |
| --- | --- | --- | --- | --- |
| 100 | 2.01 | 0.874 | 2.30 | 1330 |
| 300 | 1.27 | 2.15 | 0.589 | 1650 |
| 600 | 1.20 | 2.81 | 0.428 | 1840 |

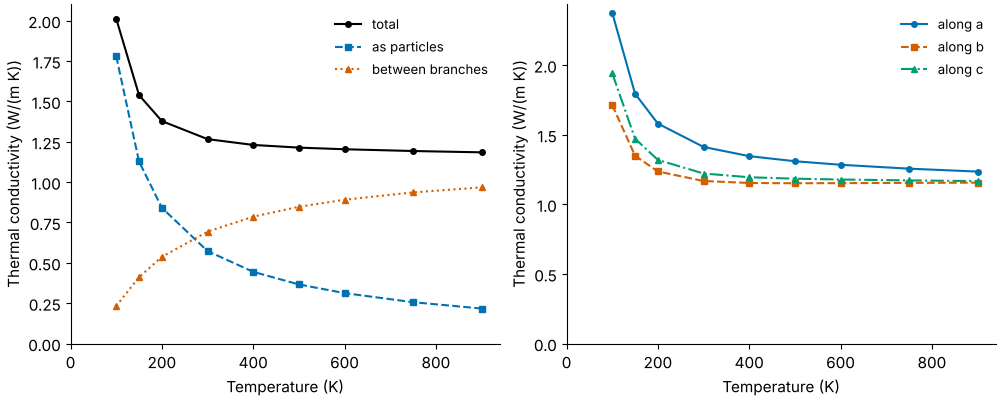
The lattice's thermal conductivity of F2, from the first run (on a mesh, with Lorentzian lines), as the mean over directions with its two parts (left), and in total along the conventional cell's axes (right).

#### Which phonons carry it

| Frequency (THz) | Particle conductivity at 300 K (mW/(m K)) |
| --- | --- |
| 0.00 to 1.84 | 259.2 |
| 1.84 to 3.67 | 142.7 |
| 3.67 to 5.51 | 63.9 |
| 5.51 to 7.34 | 30.0 |
| 7.34 to 9.18 | 19.7 |
| 9.18 to 11.01 | 15.1 |
| 11.01 to 12.85 | 17.7 |
| 12.85 to 14.68 | 4.2 |
| 14.68 to 16.52 | 0.4 |
| 16.52 to 18.35 | 3.7 |
| 18.35 to 20.19 | 3.4 |
| 20.19 to 22.02 | 0.0 |
| 22.02 to 23.86 | 0.0 |
| 23.86 to 25.69 | 0.0 |
| 25.69 to 27.53 | 0.0 |
| 27.53 to 29.36 | 0.9 |
| 29.36 to 31.20 | 1.9 |
| 31.20 to 33.03 | 3.7 |
| 33.03 to 34.87 | 3.4 |
| 34.87 to 36.70 | 3.1 |

| Mean free path up to (nm) | Share of the particle conductivity |
| --- | --- |
| 0.24 | 1.4% |
| 0.48 | 8.4% |
| 0.96 | 23.2% |
| 1.9 | 38.8% |
| 3.9 | 48.5% |
| 7.7 | 59.4% |
| 15 | 71.0% |
| 31 | 86.8% |

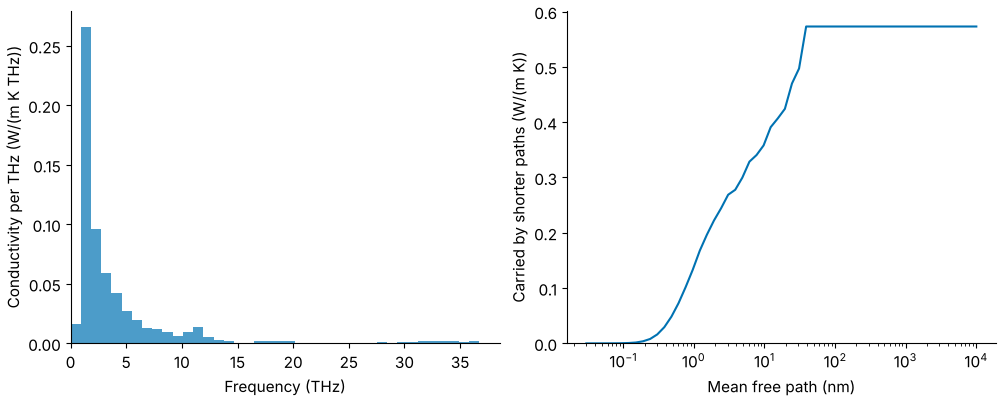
Which phonons of F2 carry the particle part of the conductivity at 300 K, by frequency (left) and accumulated over mean free path (right). Half of it comes from under 2.0 THz, and half from paths shorter than 4.2 nm.

Walls a distance L apart add a rate of about v/L to each mode. This is the mean conductivity with them, taking the terms between branches as unchanged, beside that of an isotopically pure crystal.

| T (K) | Large crystal | L = 10 nm | L = 30 nm | L = 100 nm | L = 1,000 nm | No isotopes |
| --- | --- | --- | --- | --- | --- | --- |
| 100 | 2.01 | 0.838 | 1.16 | 1.52 | 1.93 | 2.02 |
| 300 | 1.27 | 1.06 | 1.15 | 1.22 | 1.26 | 1.27 |
| 600 | 1.20 | 1.13 | 1.17 | 1.19 | 1.20 | 1.21 |

#### Convergence

At 300 K, as means over directions in W/(m K):

| Run | Wave vectors | Range of the constants (Å) | As particles | Between branches | Total |
| --- | --- | --- | --- | --- | --- |
| Main | 96 | 4.83 | 0.573 | 0.693 | 1.266 |
| Coarser mesh | 36 | 4.83 | 0.433 | 0.704 | 1.138 |
| Coarser mesh and shorter range | 36 | 3.96 | 0.417 | 0.712 | 1.129 |

The runs' differences give an error bar on the mean at 300 K. Where the finer mesh gives more, what a mesh misses is taken to go as its spacing.

| Source | Arithmetic | Change (W/(m K)) |
| --- | --- | --- |
| Mesh, carried on to an endless one | (1.266 − 1.138)/(∛(96/36) − 1) | 0.331 |
| Range of the constants | 1.129 − 1.138 | −0.009 |

The root of the sum of their squares is 0.331 W/(m K).

A finite mesh misses the longest sound waves, and relaxation times treat collisions that keep the crystal momentum as if they resisted the flow. Both tend to make the value too low, and leaving out four-phonon scattering and defects makes it too high.

### The polymorph's values

At 300 K the mean is 1.3 ± 0.3 W/(m K). That bar is the mean's alone, and covers the mesh and the range of the third-order constants, but those constants weren't tested against DFT for F2. It doesn't cover the harmonic supercell's size, four-phonon scattering, the shift of frequencies with temperature or defects, which may matter more.

At 300 K F2 conducts 1.41, 1.17 and 1.22 W/(m K) along its conventional axes a, b and c. Half of its particle part comes from mean free paths under 4.2 nm, and grains of 30 nm would bring the mean down to 1.15 W/(m K).

In F2 a coarser mesh changes the value at 300 K by −10%, so it isn't converged to better than that. With the force constants interpolated between the supercell's own wave vectors, F2 has imaginary modes down to 0.19i THz, which are left out of any sum that meets them. At q = (1/24, −1/12, −1/8) in the conventional cell's reciprocal axes, interpolation gives 0.19i THz, and a supercell that holds that wave vector gives 0.54 THz. So that mode is an artefact of the interpolation. For Ca in F2 42% of the rms force isn't harmonic at 600 K, so that element's motion is rough from there. No separate long-range electric term is added to the phonons, so the splitting of longitudinal from transverse optical modes is missing at Γ and rough near it. The values are for a perfect crystal, and assume that the phase survives at each temperature.



## Powder patterns and thermal motion of polymorph F2

DFT here is VASP in r²SCAN+rVV10.

The phonons here are calculated in the learned interatomic potential that was used for the structure search.

A powder pattern is how a laboratory would recognise the phase. The lines' places follow from the cell by Bragg's law, λ = 2d sin θ, and their strengths from the structure factor F = Σ f·exp(−2π² g·U·g)·exp(2πi g·r), summed over the atoms. Here g is the reciprocal vector of length 1/d, r an atom's place, U its tensor of mean square displacements, and f its scattering strength. For X-rays f starts at the atomic number and falls with sin θ/λ, and for neutrons it's a fixed length, which doesn't grow with the atomic number. Both come from standard tables for neutral, natural atoms. The wavelength is set to λ = 1.5406 Å (copper Kα₁) throughout.

Polymorph F2's values are those of ordering F2-1 (P1, 50 atoms) alone. It stands for 100% of the weight at 300 K, which is its own and that of any other orderings that weren't calculated and are assigned to it. It is periodic, so disorder among the sites isn't included.

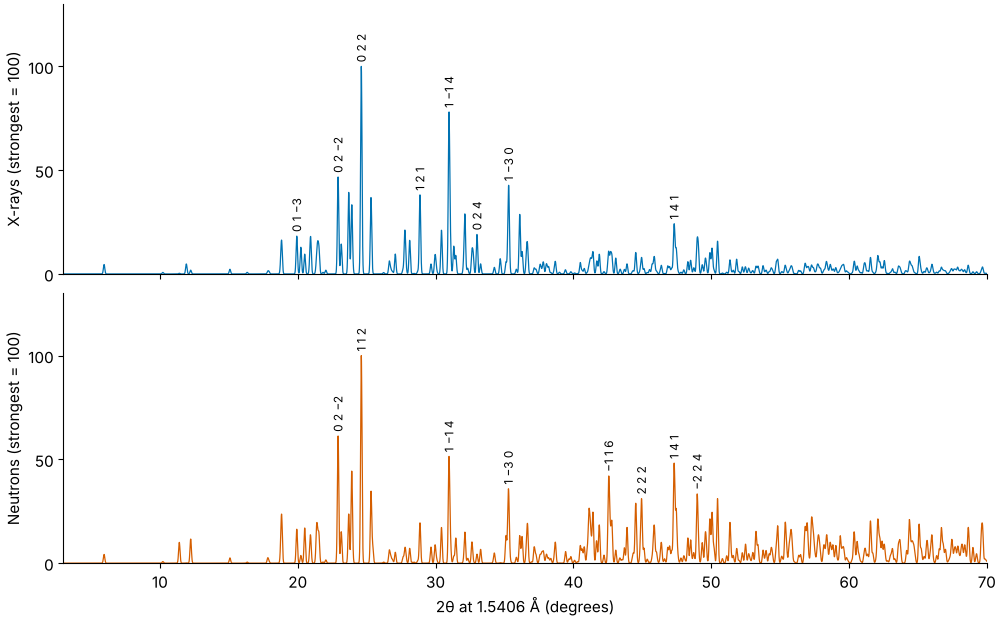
The calculated powder pattern of F2, for X-rays (top) and neutrons (bottom). Lines are given a full width of 0.12°, and some strong peaks are labelled, in the conventional cell of F2, by the reflection that adds the most at their top.

### Polymorph F2

DFT's static cell, in P1, has a = 4.956, b = 8.665 and c = 14.813 Å, with α = 94.6°, β = 90.1° and γ = 92.2°. The thermal strain comes from the learned potential's phonons in twelve strained cells. To first order it is the elastic compliance times Σ E·γ/V, where E is a mode's energy with its zero-point part, γ its Grüneisen tensor and V the volume. At 300 K that gives 0.39%, 0.28% and 0.51% along a, b and c. The cell then has a = 4.975, b = 8.689 and c = 14.889 Å, with α = 94.6°, β = 90.1° and γ = 92.3°, which is 1.2% larger in volume. The fractional coordinates are left as DFT's.

#### Thermal motion

An atom of mass m has U = Σ E·e·e*/(m·ω²), averaged over the mesh's wave vectors and summed over the branches, where E is a mode's energy with its zero-point part and e the atom's part of its eigenvector. These come from the learned potential's harmonic phonons, on a mesh of 12×6×4. A finite mesh misses a little of the longest waves' motion. At 300 K the distinct sites have the following, in Å², with B = 8π²U for the mean.

| Element and Wyckoff letter | x | y | z | Least U | Middle | Greatest | Mean U | B |
| --- | --- | --- | --- | --- | --- | --- | --- | --- |
| O a | 0.4063 | 0.7963 | 0.5892 | 0.0043 | 0.0120 | 0.0190 | 0.0117 | 0.93 |
| O a | 0.1745 | 0.4800 | 0.5711 | 0.0046 | 0.0130 | 0.0138 | 0.0105 | 0.83 |
| O a | 0.3217 | 0.1651 | 0.6557 | 0.0055 | 0.0108 | 0.0122 | 0.0095 | 0.75 |
| O a | 0.2666 | 0.6456 | 0.7634 | 0.0048 | 0.0075 | 0.0131 | 0.0085 | 0.67 |
| O a | 0.6764 | 0.4802 | 0.5362 | 0.0047 | 0.0098 | 0.0198 | 0.0114 | 0.90 |
| O a | 0.8260 | 0.3182 | 0.9194 | 0.0050 | 0.0113 | 0.0168 | 0.0110 | 0.87 |
| O a | 0.0913 | 0.9105 | 0.7932 | 0.0048 | 0.0091 | 0.0092 | 0.0077 | 0.61 |
| O a | 0.5788 | 0.4060 | 0.7232 | 0.0044 | 0.0105 | 0.0117 | 0.0089 | 0.70 |
| O a | 0.6395 | 0.0036 | 0.9047 | 0.0045 | 0.0142 | 0.0151 | 0.0112 | 0.89 |
| O a | 0.1617 | 0.5013 | 0.0039 | 0.0048 | 0.0093 | 0.0112 | 0.0084 | 0.67 |
| O a | 0.7472 | 0.1424 | 0.7442 | 0.0051 | 0.0073 | 0.0108 | 0.0077 | 0.61 |
| O a | 0.8619 | 0.6760 | 0.8612 | 0.0051 | 0.0102 | 0.0122 | 0.0092 | 0.72 |
| O a | 0.3185 | 0.2428 | 0.8234 | 0.0050 | 0.0087 | 0.0108 | 0.0082 | 0.64 |
| O a | 0.8350 | 0.7206 | 0.6927 | 0.0049 | 0.0085 | 0.0132 | 0.0088 | 0.70 |
| O a | 0.0024 | 0.5514 | 0.4177 | 0.0059 | 0.0116 | 0.0196 | 0.0123 | 0.97 |
| O a | 0.2053 | 0.9708 | 0.4896 | 0.0044 | 0.0075 | 0.0114 | 0.0078 | 0.61 |
| O a | 0.9149 | 0.3043 | 0.0881 | 0.0044 | 0.0131 | 0.0204 | 0.0126 | 1.00 |
| O a | 0.6625 | 0.9788 | 0.0682 | 0.0051 | 0.0118 | 0.0145 | 0.0105 | 0.83 |
| O a | 0.9952 | 0.6023 | 0.2020 | 0.0053 | 0.0086 | 0.0140 | 0.0093 | 0.73 |
| O a | 0.8037 | 0.1516 | 0.2493 | 0.0057 | 0.0064 | 0.0133 | 0.0085 | 0.67 |
| O a | 0.3938 | 0.7816 | 0.9710 | 0.0051 | 0.0106 | 0.0150 | 0.0102 | 0.81 |
| O a | 0.5501 | 0.7774 | 0.4225 | 0.0050 | 0.0131 | 0.0272 | 0.0151 | 1.19 |
| O a | 0.5811 | 0.4100 | 0.2864 | 0.0049 | 0.0091 | 0.0140 | 0.0093 | 0.74 |
| O a | 0.1220 | 0.8697 | 0.1526 | 0.0044 | 0.0100 | 0.0129 | 0.0091 | 0.72 |
| O a | 0.9625 | 0.2781 | 0.4665 | 0.0047 | 0.0138 | 0.0197 | 0.0127 | 1.01 |
| O a | 0.6854 | 0.0098 | 0.5230 | 0.0057 | 0.0109 | 0.0150 | 0.0105 | 0.83 |
| O a | 0.4555 | 0.7129 | 0.2323 | 0.0051 | 0.0098 | 0.0109 | 0.0086 | 0.68 |
| O a | 0.4262 | 0.1613 | 0.3569 | 0.0049 | 0.0125 | 0.0172 | 0.0115 | 0.91 |
| O a | 0.0300 | 0.8197 | 0.3141 | 0.0047 | 0.0082 | 0.0113 | 0.0081 | 0.64 |
| O a | 0.3436 | 0.2070 | 0.1901 | 0.0047 | 0.0094 | 0.0116 | 0.0086 | 0.68 |
| O a | 0.2066 | 0.0455 | 0.9960 | 0.0048 | 0.0085 | 0.0134 | 0.0089 | 0.70 |
| O a | 0.6755 | 0.5253 | 0.0300 | 0.0046 | 0.0086 | 0.0098 | 0.0077 | 0.61 |
| P a | 0.9586 | 0.4517 | 0.4975 | 0.0042 | 0.0046 | 0.0061 | 0.0050 | 0.39 |
| P a | 0.8949 | 0.4079 | 0.0093 | 0.0043 | 0.0048 | 0.0055 | 0.0049 | 0.38 |
| P a | 0.4895 | 0.2368 | 0.7360 | 0.0044 | 0.0049 | 0.0055 | 0.0049 | 0.39 |
| P a | 0.0078 | 0.7360 | 0.7798 | 0.0045 | 0.0047 | 0.0051 | 0.0048 | 0.38 |
| P a | 0.4740 | 0.9539 | 0.9840 | 0.0036 | 0.0050 | 0.0066 | 0.0051 | 0.40 |
| P a | 0.4606 | 0.8824 | 0.5040 | 0.0040 | 0.0048 | 0.0069 | 0.0053 | 0.42 |
| P a | 0.1596 | 0.7561 | 0.2257 | 0.0040 | 0.0049 | 0.0065 | 0.0051 | 0.40 |
| P a | 0.5354 | 0.2318 | 0.2727 | 0.0043 | 0.0048 | 0.0056 | 0.0049 | 0.38 |
| Ca a | 0.9389 | 0.7521 | 0.0124 | 0.0053 | 0.0093 | 0.0121 | 0.0089 | 0.70 |
| Ca a | 0.9900 | 0.9682 | 0.6362 | 0.0057 | 0.0090 | 0.0100 | 0.0082 | 0.65 |
| Ca a | 0.4607 | 0.5214 | 0.8800 | 0.0055 | 0.0076 | 0.0111 | 0.0081 | 0.64 |
| Ca a | 0.4263 | 0.2402 | 0.5135 | 0.0065 | 0.0074 | 0.0100 | 0.0080 | 0.63 |
| Ca a | 0.3737 | 0.4621 | 0.1429 | 0.0055 | 0.0071 | 0.0113 | 0.0080 | 0.63 |
| Ca a | 0.9213 | 0.0471 | 0.3859 | 0.0048 | 0.0055 | 0.0174 | 0.0092 | 0.73 |
| Sc a | 0.4868 | 0.5916 | 0.6459 | 0.0044 | 0.0045 | 0.0056 | 0.0048 | 0.38 |
| Sc a | 0.9736 | 0.1135 | 0.8594 | 0.0047 | 0.0047 | 0.0078 | 0.0057 | 0.45 |
| Sc a | 0.9994 | 0.0928 | 0.1291 | 0.0044 | 0.0046 | 0.0061 | 0.0050 | 0.40 |
| Sc a | 0.7403 | 0.6334 | 0.3294 | 0.0047 | 0.0058 | 0.0064 | 0.0056 | 0.45 |

| T (K) | Mean U of O | Mean U of P | Mean U of Ca | Mean U of Sc |
| --- | --- | --- | --- | --- |
| 0 | 0.0036 | 0.0016 | 0.0024 | 0.0017 |
| 100 | 0.0047 | 0.0023 | 0.0036 | 0.0024 |
| 200 | 0.0071 | 0.0036 | 0.0059 | 0.0038 |
| 300 | 0.0098 | 0.0050 | 0.0084 | 0.0053 |
| 400 | 0.0127 | 0.0065 | 0.0110 | 0.0069 |
| 600 | 0.0185 | 0.0094 | 0.0163 | 0.0102 |
| 900 | 0.0275 | 0.0140 | 0.0243 | 0.0152 |

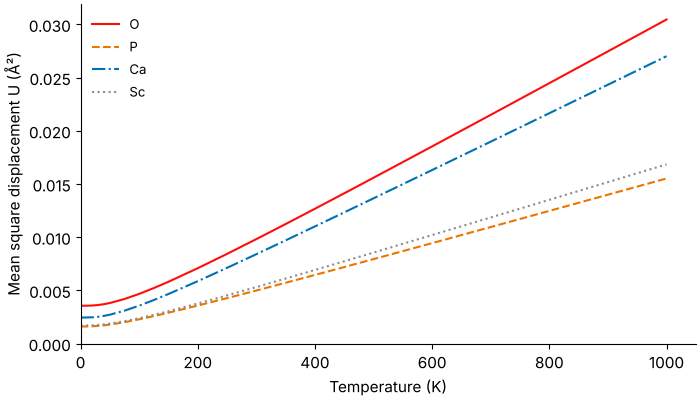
The harmonic mean square displacement along one direction in F2, averaged over directions and over each element's atoms. What remains at 0 K is zero-point motion.

#### The strongest X-ray line, worked through

For 1 −1 4, d = 2.8849 Å, so 2θ = 30.97° and sin θ/λ = 0.1733 per Å. Each element's sum is over its atoms in the calculated cell of 50, and holds their phases and thermal factors.

| Element | f (electrons) | Sum, real part | Imaginary part |
| --- | --- | --- | --- |
| O | 6.08 | −0.406 | −0.387 |
| P | 10.98 | −5.299 | 2.681 |
| Ca | 15.05 | −3.544 | 2.393 |
| Sc | 15.92 | −3.024 | 1.979 |

Adding f times each sum gives |F| = 187.7 electrons. The line's strength is |F|² times the number of equivalent reflections, 2, times the Lorentz and polarisation factor (1 + cos²2θ)/(sin²θ·cos θ) = 25.3. Neutrons have the same form without the factor 1 + cos²2θ.

#### Lines

From 2θ = 3.1° to 70°, 453 distinct reflections reach 1% of the strongest for X-rays or for neutrons. These are the 150 strongest. Reflections that overlap are listed apart.

| h k l | d (Å) | 2θ (°) | Equivalents | X-ray F (electrons) | X-ray strength (strongest = 100) | Neutron F (fm) | Neutron strength (strongest = 100) |
| --- | --- | --- | --- | --- | --- | --- | --- |
| 0 1 −1 | 7.7508 | 11.41 | 2 | 4.5 | 0.4 | 16.8 | 16.3 |
| 0 1 1 | 7.2289 | 12.23 | 2 | 11.5 | 2.6 | 19.4 | 19.0 |
| 1 0 −1 | 4.7205 | 18.78 | 2 | 30.6 | 7.6 | 23.6 | 12.0 |
| 1 0 1 | 4.7069 | 18.84 | 2 | 47.4 | 18.1 | 38.0 | 31.0 |
| 0 1 −3 | 4.4509 | 19.93 | 2 | 59.8 | 25.7 | 37.3 | 26.7 |
| 1 −1 0 | 4.3866 | 20.23 | 2 | 51.0 | 18.1 | 18.0 | 6.0 |
| 0 2 0 | 4.3273 | 20.51 | 2 | 44.6 | 13.5 | 39.0 | 27.7 |
| 1 −1 1 | 4.2488 | 20.89 | 2 | 33.4 | 7.3 | 23.2 | 9.4 |
| 1 1 0 | 4.2385 | 20.94 | 2 | 55.5 | 20.0 | 28.7 | 14.3 |
| 0 1 3 | 4.1541 | 21.37 | 2 | 37.2 | 8.6 | 38.8 | 25.2 |
| 1 0 −2 | 4.1392 | 21.45 | 2 | 52.1 | 16.7 | 30.5 | 15.5 |
| 1 1 −1 | 4.1229 | 21.54 | 2 | 31.2 | 6.0 | 26.5 | 11.6 |
| 1 0 2 | 4.1209 | 21.55 | 2 | 39.6 | 9.6 | 23.2 | 8.9 |
| 0 2 −2 | 3.8754 | 22.93 | 2 | 110.7 | 65.7 | 82.7 | 100.0 |
| 1 −1 2 | 3.8376 | 23.16 | 2 | 62.1 | 20.3 | 41.5 | 24.7 |
| 1 1 −2 | 3.7509 | 23.70 | 2 | 105.1 | 55.3 | 53.1 | 38.6 |
| −1 1 2 | 3.7175 | 23.92 | 2 | 92.6 | 42.1 | 71.2 | 68.3 |
| 0 2 2 | 3.6145 | 24.61 | 2 | 126.3 | 73.8 | 77.4 | 76.5 |
| 1 1 2 | 3.6137 | 24.62 | 2 | 120.7 | 67.3 | 82.6 | 87.0 |
| 1 0 −3 | 3.5150 | 25.32 | 2 | 108.1 | 50.9 | 67.0 | 54.2 |
| 1 0 3 | 3.4982 | 25.44 | 2 | 4.2 | 0.1 | 31.8 | 12.1 |
| 1 −1 3 | 3.3429 | 26.64 | 2 | 46.3 | 8.4 | 29.9 | 9.8 |
| −1 2 1 | 3.2096 | 27.77 | 2 | 88.2 | 27.9 | 31.3 | 9.9 |
| 1 2 −1 | 3.1704 | 28.12 | 2 | 80.9 | 22.8 | 34.3 | 11.7 |
| 1 2 1 | 3.0901 | 28.87 | 2 | 127.5 | 53.6 | 58.0 | 31.7 |
| 1 2 −2 | 3.0085 | 29.67 | 2 | 46.5 | 6.7 | 37.6 | 12.6 |
| 1 0 −4 | 2.9802 | 29.96 | 2 | 58.3 | 10.4 | 37.7 | 12.5 |
| 0 2 −4 | 2.9350 | 30.43 | 2 | 100.3 | 29.7 | 57.4 | 28.1 |
| 1 −1 4 | 2.8849 | 30.97 | 2 | 187.7 | 100.0 | 95.7 | 75.5 |
| 0 1 −5 | 2.8792 | 31.04 | 2 | 62.6 | 11.1 | 31.7 | 8.3 |
| 0 3 −1 | 2.8752 | 31.08 | 2 | 73.6 | 15.3 | 39.4 | 12.7 |
| 1 1 −4 | 2.8535 | 31.32 | 2 | 82.2 | 18.7 | 25.7 | 5.3 |
| 1 −2 3 | 2.8403 | 31.47 | 2 | 66.9 | 12.3 | 49.6 | 19.7 |
| −1 1 4 | 2.7834 | 32.13 | 2 | 121.6 | 38.8 | 55.6 | 23.8 |
| 0 1 5 | 2.7412 | 32.64 | 2 | 74.9 | 14.2 | 46.9 | 16.4 |
| 1 1 4 | 2.7337 | 32.73 | 2 | 69.3 | 12.1 | 13.5 | 1.4 |
| 0 2 4 | 2.7116 | 33.01 | 2 | 104.1 | 26.8 | 31.1 | 7.1 |
| −1 2 3 | 2.6908 | 33.27 | 2 | 53.1 | 6.8 | 38.8 | 10.9 |
| 0 3 −3 | 2.5836 | 34.69 | 2 | 68.3 | 10.4 | 7.5 | 0.4 |
| 1 0 −5 | 2.5539 | 35.11 | 2 | 49.2 | 5.2 | 49.5 | 16.0 |
| 1 0 5 | 2.5431 | 35.26 | 2 | 96.4 | 19.9 | 66.8 | 28.9 |
| 1 −3 0 | 2.5393 | 35.32 | 2 | 148.1 | 46.8 | 74.5 | 35.8 |
| 2 0 0 | 2.4856 | 36.11 | 2 | 138.0 | 38.7 | 58.5 | 21.2 |
| −1 3 1 | 2.4752 | 36.26 | 2 | 46.2 | 4.3 | 43.2 | 11.5 |
| 0 0 6 | 2.4735 | 36.29 | 2 | 74.1 | 11.0 | 40.4 | 10.0 |
| 1 3 0 | 2.4532 | 36.60 | 2 | 74.5 | 10.9 | 28.7 | 5.0 |
| 1 3 −1 | 2.4482 | 36.68 | 2 | 85.1 | 14.2 | 65.2 | 25.6 |
| −1 1 5 | 2.4179 | 37.15 | 2 | 44.2 | 3.7 | 43.8 | 11.3 |
| −2 1 1 | 2.3766 | 37.82 | 2 | 63.3 | 7.4 | 38.9 | 8.6 |
| 2 1 1 | 2.3252 | 38.69 | 2 | 62.7 | 6.9 | 48.3 | 12.8 |
| 0 2 −6 | 2.2255 | 40.50 | 2 | 66.6 | 7.0 | 50.7 | 13.0 |
| 1 0 6 | 2.2103 | 40.79 | 2 | 48.8 | 3.7 | 50.4 | 12.6 |
| −1 3 3 | 2.1992 | 41.01 | 2 | 23.7 | 0.9 | 43.5 | 9.3 |
| 2 −2 0 | 2.1933 | 41.12 | 2 | 52.0 | 4.1 | 84.6 | 35.1 |
| 1 −1 6 | 2.1888 | 41.21 | 2 | 65.4 | 6.5 | 71.0 | 24.6 |
| 2 −1 3 | 2.1852 | 41.28 | 2 | 67.0 | 6.8 | 48.5 | 11.5 |
| 2 −2 1 | 2.1812 | 41.36 | 2 | 56.6 | 4.8 | 43.7 | 9.3 |
| 1 1 −6 | 2.1777 | 41.43 | 2 | 92.5 | 12.8 | 86.1 | 35.9 |
| 1 −3 4 | 2.1652 | 41.68 | 2 | 26.7 | 1.1 | 50.8 | 12.4 |
| 0 3 −5 | 2.1567 | 41.85 | 2 | 30.5 | 1.4 | 42.2 | 8.5 |
| 2 1 −3 | 2.1554 | 41.88 | 2 | 67.7 | 6.7 | 50.4 | 12.1 |
| −1 2 5 | 2.1542 | 41.90 | 2 | 40.8 | 2.4 | 45.5 | 9.8 |
| 0 4 −2 | 2.1233 | 42.54 | 2 | 32.9 | 1.5 | 67.3 | 20.9 |
| −1 1 6 | 2.1219 | 42.57 | 2 | 79.5 | 8.9 | 90.1 | 37.4 |
| 2 2 0 | 2.1192 | 42.63 | 2 | 34.9 | 1.7 | 59.3 | 16.2 |
| 1 3 −4 | 2.1160 | 42.70 | 2 | 91.9 | 11.8 | 56.7 | 14.8 |
| 2 1 3 | 2.1115 | 42.79 | 2 | 45.8 | 2.9 | 51.1 | 11.9 |
| 2 2 −1 | 2.1108 | 42.81 | 2 | 65.2 | 5.9 | 49.8 | 11.3 |
| 0 1 −7 | 2.0984 | 43.07 | 2 | 83.7 | 9.6 | 45.6 | 9.4 |
| 2 0 −4 | 2.0696 | 43.70 | 2 | 48.2 | 3.1 | 52.3 | 12.0 |
| 2 2 −2 | 2.0614 | 43.88 | 2 | 60.5 | 4.8 | 60.2 | 15.9 |
| 2 0 4 | 2.0604 | 43.91 | 2 | 40.6 | 2.2 | 54.3 | 12.9 |
| 0 4 2 | 2.0339 | 44.51 | 2 | 79.9 | 8.2 | 80.5 | 27.7 |
| −1 3 4 | 2.0322 | 44.55 | 2 | 73.7 | 6.9 | 68.1 | 19.8 |
| 2 1 −4 | 2.0181 | 44.88 | 2 | 49.0 | 3.0 | 58.4 | 14.3 |
| 2 2 2 | 2.0149 | 44.95 | 2 | 79.0 | 7.8 | 97.3 | 39.7 |
| −2 1 4 | 2.0076 | 45.12 | 2 | 54.0 | 3.6 | 52.7 | 11.6 |
| −1 4 1 | 1.9761 | 45.88 | 2 | 87.8 | 9.2 | 74.9 | 22.7 |
| 2 1 4 | 1.9704 | 46.03 | 2 | 39.6 | 1.9 | 45.4 | 8.3 |
| 1 4 0 | 1.9556 | 46.39 | 2 | 60.7 | 4.3 | 55.0 | 12.0 |
| 0 4 −4 | 1.9377 | 46.85 | 2 | 68.5 | 5.3 | 55.2 | 11.9 |
| −1 2 6 | 1.9324 | 46.98 | 2 | 65.1 | 4.8 | 57.9 | 13.0 |
| 1 4 −2 | 1.9266 | 47.13 | 2 | 55.7 | 3.5 | 47.7 | 8.8 |
| 1 4 1 | 1.9205 | 47.29 | 2 | 128.8 | 18.5 | 110.8 | 47.2 |
| 2 −2 4 | 1.9188 | 47.34 | 2 | 112.5 | 14.0 | 86.9 | 29.0 |
| 1 −4 3 | 1.9139 | 47.47 | 2 | 119.9 | 15.9 | 100.9 | 38.9 |
| 2 −3 2 | 1.8826 | 48.30 | 2 | 72.3 | 5.5 | 59.1 | 12.9 |
| 2 2 −4 | 1.8755 | 48.50 | 2 | 88.4 | 8.2 | 65.4 | 15.8 |
| −2 2 4 | 1.8587 | 48.97 | 2 | 126.2 | 16.4 | 99.4 | 35.8 |
| −2 1 5 | 1.8571 | 49.01 | 2 | 65.7 | 4.4 | 62.3 | 14.0 |
| 0 0 8 | 1.8551 | 49.07 | 2 | 123.3 | 15.6 | 60.2 | 13.1 |
| 2 3 −1 | 1.8454 | 49.34 | 2 | 59.8 | 3.6 | 49.1 | 8.6 |
| 1 −2 7 | 1.8376 | 49.57 | 2 | 73.4 | 5.4 | 58.0 | 11.9 |
| 1 −3 6 | 1.8353 | 49.63 | 2 | 73.9 | 5.5 | 62.3 | 13.7 |
| 2 1 5 | 1.8259 | 49.91 | 2 | 116.3 | 13.3 | 95.7 | 32.2 |
| 1 2 −7 | 1.8206 | 50.06 | 2 | 115.6 | 13.1 | 98.0 | 33.5 |
| 2 3 −2 | 1.8158 | 50.20 | 2 | 49.9 | 2.4 | 57.9 | 11.6 |
| 0 4 4 | 1.8072 | 50.46 | 2 | 93.9 | 8.5 | 81.8 | 23.0 |
| 2 2 4 | 1.8069 | 50.47 | 2 | 108.7 | 11.3 | 79.5 | 21.8 |
| 0 3 −7 | 1.7776 | 51.36 | 2 | 100.9 | 9.4 | 96.9 | 31.4 |
| 2 −3 4 | 1.7416 | 52.50 | 2 | 57.5 | 2.9 | 57.7 | 10.7 |
| 1 2 7 | 1.7191 | 53.24 | 2 | 64.3 | 3.5 | 78.9 | 19.6 |
| −1 3 6 | 1.7146 | 53.39 | 2 | 71.5 | 4.3 | 63.8 | 12.8 |
| 0 5 1 | 1.7037 | 53.76 | 2 | 81.8 | 5.6 | 57.1 | 10.1 |
| 0 4 −6 | 1.6972 | 53.99 | 2 | 54.9 | 2.5 | 55.9 | 9.7 |
| 0 5 −3 | 1.6761 | 54.72 | 2 | 95.5 | 7.3 | 62.2 | 11.7 |
| 1 1 8 | 1.6731 | 54.83 | 2 | 97.8 | 7.6 | 88.6 | 23.6 |
| 0 2 8 | 1.6577 | 55.38 | 2 | 69.7 | 3.8 | 88.0 | 22.9 |
| 1 −5 0 | 1.6552 | 55.47 | 2 | 46.4 | 1.7 | 60.2 | 10.7 |
| 1 2 −8 | 1.6503 | 55.65 | 2 | 38.9 | 1.2 | 55.5 | 9.0 |
| 0 3 7 | 1.6467 | 55.78 | 2 | 67.4 | 3.5 | 77.4 | 17.5 |
| 0 3 −8 | 1.6204 | 56.77 | 2 | 48.4 | 1.7 | 54.8 | 8.6 |
| 1 5 −1 | 1.6187 | 56.83 | 2 | 44.0 | 1.4 | 54.5 | 8.5 |
| 3 1 0 | 1.6157 | 56.95 | 2 | 45.7 | 1.5 | 64.4 | 11.8 |
| 1 5 0 | 1.6148 | 56.98 | 2 | 58.0 | 2.5 | 77.6 | 17.1 |
| 2 −1 7 | 1.6073 | 57.27 | 2 | 42.1 | 1.3 | 71.6 | 14.4 |
| 2 −4 3 | 1.6066 | 57.30 | 2 | 64.8 | 3.0 | 68.5 | 13.2 |
| −2 4 2 | 1.6048 | 57.37 | 2 | 32.6 | 0.8 | 74.7 | 15.6 |
| 0 5 3 | 1.5945 | 57.77 | 2 | 78.3 | 4.3 | 77.7 | 16.7 |
| 1 5 1 | 1.5924 | 57.86 | 2 | 46.7 | 1.5 | 61.6 | 10.5 |
| 0 2 −9 | 1.5836 | 58.21 | 2 | 50.4 | 1.8 | 56.2 | 8.6 |
| −2 1 7 | 1.5794 | 58.38 | 2 | 65.5 | 3.0 | 68.0 | 12.6 |
| 3 0 −3 | 1.5735 | 58.62 | 2 | 80.0 | 4.4 | 66.7 | 12.1 |
| −3 2 1 | 1.5558 | 59.36 | 2 | 45.2 | 1.4 | 61.2 | 10.0 |
| 1 −5 4 | 1.5556 | 59.36 | 2 | 37.9 | 1.0 | 57.5 | 8.8 |
| 1 3 −8 | 1.5324 | 60.35 | 2 | 76.4 | 3.7 | 74.1 | 14.2 |
| 2 3 5 | 1.5311 | 60.41 | 2 | 92.2 | 5.4 | 67.6 | 11.8 |
| 3 1 3 | 1.5270 | 60.59 | 2 | 79.6 | 4.0 | 77.1 | 15.3 |
| 3 −1 4 | 1.5055 | 61.55 | 2 | 113.9 | 7.9 | 98.9 | 24.6 |
| −3 1 4 | 1.4939 | 62.08 | 2 | 94.9 | 5.4 | 78.0 | 15.1 |
| 1 4 −7 | 1.4937 | 62.09 | 2 | 95.7 | 5.5 | 74.8 | 13.9 |
| 3 1 −4 | 1.4920 | 62.16 | 2 | 86.4 | 4.5 | 75.9 | 14.3 |
| 2 0 −8 | 1.4901 | 62.25 | 2 | 106.9 | 6.8 | 79.3 | 15.6 |
| −2 4 4 | 1.4870 | 62.40 | 2 | 82.6 | 4.1 | 80.8 | 16.1 |
| 3 −3 0 | 1.4622 | 63.58 | 2 | 90.6 | 4.7 | 72.5 | 12.6 |
| 2 −3 7 | 1.4601 | 63.68 | 2 | 70.7 | 2.8 | 68.3 | 11.2 |
| 3 2 3 | 1.4461 | 64.37 | 2 | 62.6 | 2.2 | 88.8 | 18.6 |
| 0 5 5 | 1.4458 | 64.39 | 2 | 90.3 | 4.5 | 69.5 | 11.4 |
| 0 2 −10 | 1.4396 | 64.70 | 2 | 34.2 | 0.6 | 64.4 | 9.7 |
| 1 3 8 | 1.4320 | 65.08 | 2 | 120.1 | 7.8 | 101.8 | 24.1 |
| 1 −1 10 | 1.4216 | 65.62 | 2 | 77.8 | 3.2 | 68.3 | 10.7 |
| 2 −5 3 | 1.4140 | 66.02 | 2 | 101.9 | 5.5 | 91.6 | 19.1 |
| −2 5 2 | 1.4041 | 66.54 | 2 | 50.6 | 1.3 | 65.4 | 9.6 |
| 3 −2 5 | 1.4009 | 66.71 | 2 | 82.7 | 3.5 | 99.4 | 22.1 |
| 1 4 −8 | 1.3987 | 66.83 | 2 | 58.7 | 1.8 | 76.8 | 13.2 |
| 1 4 7 | 1.3871 | 67.47 | 2 | 65.6 | 2.2 | 82.5 | 15.0 |
| −2 5 3 | 1.3660 | 68.65 | 2 | 88.6 | 3.8 | 96.9 | 20.3 |
| −3 1 6 | 1.3601 | 68.99 | 2 | 55.0 | 1.5 | 75.9 | 12.3 |
| 0 1 −11 | 1.3496 | 69.61 | 2 | 56.2 | 1.5 | 97.8 | 20.3 |
| 1 6 −3 | 1.3481 | 69.70 | 2 | 93.8 | 4.1 | 107.4 | 24.4 |

### Limits

As a test, six supercells were drawn from the harmonic phonons' own distribution of displacements, with zero-point motion. This is the rms force that the harmonic constants miss in them, as a share of the whole, at the first of 100, 300 and 600 K where it passes 40%. The test's supercell is smaller than the phonons', and has harmonic constants of its own. A large share need not shift an element's mean frequency much.

| T (K) | All atoms of F2 | O | P | Ca | Sc |
| --- | --- | --- | --- | --- | --- |
| 600 | 29% | 32% | 23% | 42% | 30% |

Texture, absorption, anomalous scattering and diffuse scattering are left out. Each ordering is periodic, so lines that come only from its order would be weaker, broader or absent in a disordered sample. With the force constants interpolated between the supercell's own wave vectors, F2 has imaginary modes down to 0.19i THz, which are left out of any sum that meets them. At q = (1/24, −1/12, −1/8) in the conventional cell's reciprocal axes, interpolation gives 0.19i THz, and a supercell that holds that wave vector gives 0.54 THz. So that mode is an artefact of the interpolation. For Ca in F2 42% of the rms force isn't harmonic at 600 K, so that element's motion is rough from there. No separate long-range electric term is added to the phonons, so the splitting of longitudinal from transverse optical modes is missing at Γ and rough near it.

## Local structure and the atoms' vibrations of polymorph F2

The phonons here are calculated in the learned interatomic potential that was used for the structure search.

Total scattering and X-ray absorption fine structure see distances between atoms, blurred by vibration. Neighbours tend to move together, so the blur is less than their separate motions would give. For two atoms joined by the unit vector d, the mean square relative displacement is σ² = d·U₁·d + d·U₂·d − 2⟨(d·u₁)(d·u₂)⟩, where U is an atom's own mean square displacement and the last term is summed over all the phonons with their phases.

Polymorph F2's values are those of ordering F2-1 (P1, 50 atoms) alone. It stands for 100% of the weight at 300 K, which is its own and that of any other orderings that weren't calculated and are assigned to it. It is periodic, so disorder among the sites isn't included.

### Polymorph F2

The phonons are the learned potential's, from a supercell of 3400 atoms and a mesh of 12×6×4 wave vectors. Distances are those of its static structure, with no thermal expansion.

#### Near contacts

Each row is a set of contacts that symmetry makes equal, in the first shell of its two elements. Two elements are listed if their shortest distance is within 1.25 times the larger of their nearest-neighbour distances. A shell ends at the widest gap in their distances that begins within 1.35 times the shortest. σ² is in Å². The last column is the share of the two atoms' separate motion at 300 K that their moving together removes.

| Pair | Length (Å) | In the primitive cell | σ² at 20 K | σ² at 100 K | σ² at 200 K | σ² at 300 K | σ² at 450 K | σ² at 600 K | Correlation |
| --- | --- | --- | --- | --- | --- | --- | --- | --- | --- |
| P–O | 1.509 | 1 | 0.0014 | 0.0014 | 0.0014 | 0.0015 | 0.0015 | 0.0017 | 86% |
| P–O | 1.515 | 1 | 0.0014 | 0.0014 | 0.0015 | 0.0015 | 0.0016 | 0.0017 | 86% |
| P–O | 1.519 | 1 | 0.0015 | 0.0015 | 0.0015 | 0.0015 | 0.0016 | 0.0017 | 85% |
| P–O | 1.519 | 1 | 0.0015 | 0.0015 | 0.0015 | 0.0015 | 0.0016 | 0.0018 | 84% |
| P–O | 1.520 | 1 | 0.0015 | 0.0015 | 0.0015 | 0.0015 | 0.0016 | 0.0018 | 84% |
| P–O | 1.523 | 1 | 0.0015 | 0.0015 | 0.0015 | 0.0015 | 0.0016 | 0.0018 | 86% |
| P–O | 1.524 | 1 | 0.0015 | 0.0015 | 0.0015 | 0.0015 | 0.0016 | 0.0018 | 85% |
| P–O | 1.524 | 1 | 0.0015 | 0.0015 | 0.0015 | 0.0015 | 0.0016 | 0.0018 | 86% |
| P–O | 1.525 | 1 | 0.0015 | 0.0015 | 0.0015 | 0.0015 | 0.0016 | 0.0018 | 82% |
| P–O | 1.526 | 1 | 0.0015 | 0.0015 | 0.0015 | 0.0015 | 0.0016 | 0.0018 | 88% |
| P–O | 1.527 | 1 | 0.0015 | 0.0015 | 0.0015 | 0.0015 | 0.0016 | 0.0018 | 85% |
| P–O | 1.528 | 1 | 0.0015 | 0.0015 | 0.0015 | 0.0015 | 0.0016 | 0.0018 | 85% |
| P–O | 1.528 | 1 | 0.0015 | 0.0015 | 0.0015 | 0.0015 | 0.0016 | 0.0018 | 84% |
| P–O | 1.529 | 1 | 0.0015 | 0.0015 | 0.0015 | 0.0016 | 0.0017 | 0.0018 | 86% |
| P–O | 1.530 | 1 | 0.0015 | 0.0015 | 0.0015 | 0.0016 | 0.0017 | 0.0018 | 83% |
| P–O | 1.530 | 1 | 0.0015 | 0.0015 | 0.0015 | 0.0016 | 0.0017 | 0.0018 | 84% |
| P–O | 1.534 | 1 | 0.0015 | 0.0015 | 0.0016 | 0.0016 | 0.0017 | 0.0019 | 84% |
| P–O | 1.534 | 1 | 0.0015 | 0.0015 | 0.0015 | 0.0016 | 0.0017 | 0.0019 | 83% |
| P–O | 1.535 | 1 | 0.0015 | 0.0015 | 0.0015 | 0.0016 | 0.0017 | 0.0018 | 84% |
| P–O | 1.535 | 1 | 0.0015 | 0.0015 | 0.0015 | 0.0016 | 0.0017 | 0.0019 | 83% |
| P–O | 1.537 | 1 | 0.0015 | 0.0015 | 0.0016 | 0.0016 | 0.0017 | 0.0019 | 84% |
| P–O | 1.538 | 1 | 0.0015 | 0.0016 | 0.0016 | 0.0016 | 0.0017 | 0.0019 | 84% |
| P–O | 1.541 | 1 | 0.0016 | 0.0016 | 0.0016 | 0.0016 | 0.0017 | 0.0019 | 83% |
| P–O | 1.543 | 1 | 0.0016 | 0.0016 | 0.0016 | 0.0016 | 0.0018 | 0.0020 | 83% |
| P–O | 1.543 | 1 | 0.0016 | 0.0016 | 0.0016 | 0.0016 | 0.0017 | 0.0019 | 88% |
| P–O | 1.545 | 1 | 0.0016 | 0.0016 | 0.0016 | 0.0016 | 0.0018 | 0.0019 | 83% |
| P–O | 1.545 | 1 | 0.0016 | 0.0016 | 0.0016 | 0.0016 | 0.0018 | 0.0020 | 83% |
| P–O | 1.547 | 1 | 0.0016 | 0.0016 | 0.0016 | 0.0016 | 0.0018 | 0.0020 | 86% |
| P–O | 1.548 | 1 | 0.0016 | 0.0016 | 0.0016 | 0.0016 | 0.0018 | 0.0020 | 85% |
| P–O | 1.550 | 1 | 0.0016 | 0.0016 | 0.0016 | 0.0017 | 0.0018 | 0.0020 | 84% |
| P–O | 1.551 | 1 | 0.0016 | 0.0016 | 0.0016 | 0.0017 | 0.0018 | 0.0020 | 86% |
| P–O | 1.574 | 1 | 0.0017 | 0.0017 | 0.0018 | 0.0018 | 0.0020 | 0.0023 | 80% |
| Ca–O | 2.240 | 1 | 0.0031 | 0.0032 | 0.0038 | 0.0047 | 0.0063 | 0.0080 | 56% |
| Ca–O | 2.245 | 1 | 0.0030 | 0.0032 | 0.0039 | 0.0049 | 0.0065 | 0.0083 | 55% |
| Ca–O | 2.253 | 1 | 0.0030 | 0.0031 | 0.0037 | 0.0045 | 0.0059 | 0.0075 | 56% |
| Ca–O | 2.303 | 1 | 0.0038 | 0.0040 | 0.0048 | 0.0060 | 0.0081 | 0.0104 | 64% |
| Ca–O | 2.315 | 1 | 0.0039 | 0.0041 | 0.0051 | 0.0065 | 0.0089 | 0.0114 | 62% |
| Ca–O | 2.323 | 1 | 0.0039 | 0.0042 | 0.0052 | 0.0066 | 0.0091 | 0.0117 | 61% |
| Ca–O | 2.335 | 1 | 0.0040 | 0.0042 | 0.0052 | 0.0067 | 0.0092 | 0.0118 | 60% |
| Ca–O | 2.339 | 1 | 0.0040 | 0.0043 | 0.0055 | 0.0072 | 0.0100 | 0.0129 | 60% |
| Ca–O | 2.341 | 1 | 0.0039 | 0.0041 | 0.0050 | 0.0064 | 0.0087 | 0.0111 | 54% |
| Ca–O | 2.368 | 1 | 0.0047 | 0.0051 | 0.0067 | 0.0088 | 0.0123 | 0.0159 | 57% |
| Ca–O | 2.371 | 1 | 0.0044 | 0.0048 | 0.0061 | 0.0079 | 0.0110 | 0.0142 | 47% |
| Ca–O | 2.371 | 1 | 0.0041 | 0.0046 | 0.0061 | 0.0080 | 0.0111 | 0.0144 | 49% |
| Ca–O | 2.373 | 1 | 0.0039 | 0.0041 | 0.0049 | 0.0062 | 0.0084 | 0.0107 | 49% |
| Ca–O | 2.375 | 1 | 0.0041 | 0.0043 | 0.0056 | 0.0073 | 0.0100 | 0.0130 | 48% |
| Ca–O | 2.378 | 1 | 0.0046 | 0.0051 | 0.0066 | 0.0087 | 0.0122 | 0.0158 | 55% |
| Ca–O | 2.380 | 1 | 0.0046 | 0.0051 | 0.0067 | 0.0089 | 0.0124 | 0.0161 | 52% |
| Ca–O | 2.384 | 1 | 0.0045 | 0.0048 | 0.0061 | 0.0079 | 0.0109 | 0.0141 | 53% |
| Ca–O | 2.390 | 1 | 0.0043 | 0.0047 | 0.0061 | 0.0081 | 0.0112 | 0.0146 | 48% |
| Ca–O | 2.395 | 1 | 0.0046 | 0.0050 | 0.0066 | 0.0087 | 0.0121 | 0.0158 | 63% |
| Ca–O | 2.409 | 1 | 0.0047 | 0.0052 | 0.0068 | 0.0090 | 0.0126 | 0.0164 | 44% |
| Ca–O | 2.411 | 1 | 0.0047 | 0.0050 | 0.0066 | 0.0086 | 0.0120 | 0.0156 | 53% |
| Ca–O | 2.426 | 1 | 0.0047 | 0.0051 | 0.0066 | 0.0087 | 0.0121 | 0.0157 | 41% |
| Ca–O | 2.430 | 1 | 0.0049 | 0.0053 | 0.0069 | 0.0091 | 0.0127 | 0.0165 | 41% |
| Ca–O | 2.437 | 1 | 0.0054 | 0.0062 | 0.0087 | 0.0117 | 0.0167 | 0.0218 | 34% |
| Ca–O | 2.451 | 1 | 0.0052 | 0.0059 | 0.0081 | 0.0109 | 0.0154 | 0.0201 | 43% |
| Ca–O | 2.452 | 1 | 0.0059 | 0.0070 | 0.0102 | 0.0141 | 0.0202 | 0.0264 | 41% |
| Ca–O | 2.466 | 1 | 0.0051 | 0.0056 | 0.0074 | 0.0098 | 0.0138 | 0.0179 | 35% |
| Ca–O | 2.467 | 1 | 0.0049 | 0.0053 | 0.0071 | 0.0093 | 0.0131 | 0.0170 | 34% |
| Ca–O | 2.478 | 1 | 0.0049 | 0.0056 | 0.0079 | 0.0106 | 0.0151 | 0.0197 | 32% |
| Ca–O | 2.480 | 1 | 0.0056 | 0.0063 | 0.0087 | 0.0117 | 0.0167 | 0.0218 | 37% |
| Ca–O | 2.486 | 1 | 0.0051 | 0.0056 | 0.0076 | 0.0101 | 0.0142 | 0.0185 | 38% |
| Ca–O | 2.509 | 1 | 0.0058 | 0.0067 | 0.0095 | 0.0129 | 0.0185 | 0.0242 | 32% |
| Ca–O | 2.526 | 1 | 0.0061 | 0.0072 | 0.0105 | 0.0145 | 0.0208 | 0.0273 | 21% |
| Ca–O | 2.540 | 1 | 0.0060 | 0.0068 | 0.0096 | 0.0131 | 0.0188 | 0.0246 | 33% |
| Ca–O | 2.574 | 1 | 0.0071 | 0.0091 | 0.0141 | 0.0199 | 0.0289 | 0.0381 | 6% |
| Ca–O | 2.581 | 1 | 0.0057 | 0.0076 | 0.0120 | 0.0168 | 0.0244 | 0.0322 | 7% |
| Ca–O | 2.603 | 1 | 0.0063 | 0.0077 | 0.0114 | 0.0158 | 0.0228 | 0.0299 | 18% |
| Ca–O | 2.632 | 1 | 0.0089 | 0.0129 | 0.0216 | 0.0311 | 0.0457 | 0.0606 | −7% |
| Ca–O | 2.653 | 1 | 0.0082 | 0.0129 | 0.0221 | 0.0320 | 0.0471 | 0.0623 | −8% |
| Ca–O | 2.658 | 1 | 0.0074 | 0.0098 | 0.0156 | 0.0221 | 0.0323 | 0.0426 | 3% |
| Ca–O | 2.711 | 1 | 0.0069 | 0.0089 | 0.0139 | 0.0196 | 0.0285 | 0.0375 | 6% |
| Ca–O | 2.751 | 1 | 0.0091 | 0.0140 | 0.0237 | 0.0342 | 0.0504 | 0.0667 | −22% |
| Ca–O | 2.779 | 1 | 0.0075 | 0.0102 | 0.0164 | 0.0233 | 0.0340 | 0.0449 | −4% |
| Ca–O | 2.782 | 1 | 0.0085 | 0.0126 | 0.0211 | 0.0303 | 0.0445 | 0.0588 | −13% |
| Ca–O | 2.858 | 1 | 0.0078 | 0.0108 | 0.0175 | 0.0249 | 0.0365 | 0.0482 | −17% |
| Sc–O | 2.023 | 1 | 0.0025 | 0.0026 | 0.0029 | 0.0035 | 0.0045 | 0.0056 | 66% |
| Sc–O | 2.028 | 1 | 0.0027 | 0.0028 | 0.0031 | 0.0037 | 0.0048 | 0.0060 | 71% |
| Sc–O | 2.032 | 1 | 0.0025 | 0.0026 | 0.0029 | 0.0035 | 0.0045 | 0.0056 | 64% |
| Sc–O | 2.034 | 1 | 0.0025 | 0.0026 | 0.0031 | 0.0037 | 0.0048 | 0.0061 | 64% |
| Sc–O | 2.050 | 1 | 0.0026 | 0.0027 | 0.0030 | 0.0036 | 0.0046 | 0.0057 | 65% |
| Sc–O | 2.061 | 1 | 0.0027 | 0.0028 | 0.0032 | 0.0039 | 0.0050 | 0.0063 | 67% |
| Sc–O | 2.065 | 1 | 0.0026 | 0.0027 | 0.0033 | 0.0040 | 0.0053 | 0.0067 | 59% |
| Sc–O | 2.071 | 1 | 0.0029 | 0.0029 | 0.0034 | 0.0041 | 0.0054 | 0.0068 | 65% |
| Sc–O | 2.073 | 1 | 0.0027 | 0.0028 | 0.0033 | 0.0040 | 0.0052 | 0.0065 | 59% |
| Sc–O | 2.073 | 1 | 0.0029 | 0.0029 | 0.0034 | 0.0041 | 0.0053 | 0.0067 | 66% |
| Sc–O | 2.074 | 1 | 0.0029 | 0.0030 | 0.0036 | 0.0044 | 0.0058 | 0.0074 | 59% |
| Sc–O | 2.077 | 1 | 0.0031 | 0.0032 | 0.0038 | 0.0046 | 0.0062 | 0.0078 | 68% |
| Sc–O | 2.088 | 1 | 0.0028 | 0.0029 | 0.0033 | 0.0039 | 0.0051 | 0.0064 | 65% |
| Sc–O | 2.095 | 1 | 0.0030 | 0.0031 | 0.0036 | 0.0044 | 0.0057 | 0.0073 | 60% |
| Sc–O | 2.100 | 1 | 0.0029 | 0.0030 | 0.0034 | 0.0042 | 0.0055 | 0.0070 | 59% |
| Sc–O | 2.103 | 1 | 0.0028 | 0.0029 | 0.0035 | 0.0042 | 0.0056 | 0.0071 | 58% |
| Sc–O | 2.105 | 1 | 0.0029 | 0.0030 | 0.0035 | 0.0043 | 0.0056 | 0.0071 | 59% |
| Sc–O | 2.114 | 1 | 0.0030 | 0.0031 | 0.0036 | 0.0045 | 0.0059 | 0.0075 | 53% |
| Sc–O | 2.114 | 1 | 0.0028 | 0.0029 | 0.0035 | 0.0043 | 0.0058 | 0.0073 | 56% |
| Sc–O | 2.145 | 1 | 0.0035 | 0.0036 | 0.0042 | 0.0051 | 0.0069 | 0.0087 | 63% |
| Sc–O | 2.176 | 1 | 0.0033 | 0.0036 | 0.0044 | 0.0056 | 0.0077 | 0.0098 | 52% |
| Sc–O | 2.229 | 1 | 0.0040 | 0.0044 | 0.0057 | 0.0075 | 0.0103 | 0.0134 | 39% |
| Sc–O | 2.267 | 1 | 0.0047 | 0.0052 | 0.0069 | 0.0092 | 0.0129 | 0.0168 | 40% |
| Sc–O | 2.460 | 1 | 0.0059 | 0.0076 | 0.0115 | 0.0161 | 0.0232 | 0.0305 | −3% |

Where a shell is narrow, a measurement sees its thermal σ² and the static variance of its lengths added together. By kind, and split at any gap of over 0.2 Å, these are:

| Pair | Contacts in the primitive cell | Mean length (Å) | Static variance (Å²) | Thermal σ² at 20 K (Å²) | At 300 K | Range of lengths (Å) | Range of σ² at 300 K |
| --- | --- | --- | --- | --- | --- | --- | --- |
| P–O | 32 | 1.534 | 0.0002 | 0.0015 | 0.0016 | 1.509 to 1.574 | 0.0015 to 0.0018 |
| Ca–O | 45 | 2.467 | 0.0222 | 0.0053 | 0.0126 | 2.240 to 2.858 | 0.0045 to 0.0342 |
| Sc–O | 24 | 2.111 | 0.0087 | 0.0031 | 0.0050 | 2.023 to 2.460 | 0.0035 to 0.0161 |

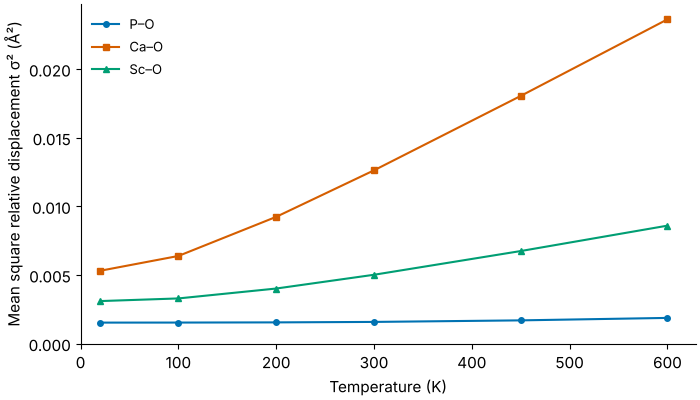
The mean σ² of each kind of near contact in F2. A stiff bond has a small value that rises slowly.

#### Pair distribution

Every pair within 13.5 Å adds a Gaussian of variance σ² at its distance. With ρᵢⱼ(r) the pairs of two elements per Å and per atom, each counted from both of its atoms, ρ the atoms per Å³ and w an element's weight, G(r) = Σ wᵢ·wⱼ·ρᵢⱼ(r)/(⟨w⟩²·r) − 4πr·ρ. Here ρ = 1/12.744. For X-rays w is taken as the atomic number, and for neutrons it is the natural element's scattering length in pymatgen's table. At 300 K, in 1/Å²:

| r (Å) | X-rays | neutrons |
| --- | --- | --- |
| 1.20 | −1.18 | −1.18 |
| 1.30 | −1.28 | −1.28 |
| 1.40 | −1.34 | −1.35 |
| 1.50 | 3.86 | 3.34 |
| 1.60 | 0.32 | 0.14 |
| 1.70 | −1.67 | −1.67 |
| 1.80 | −1.77 | −1.77 |
| 1.90 | −1.75 | −1.69 |
| 2.00 | −0.32 | 0.57 |
| 2.10 | 0.61 | 2.00 |
| 2.20 | −0.61 | −0.40 |
| 2.30 | −0.09 | −0.63 |
| 2.40 | 0.94 | 0.90 |
| 2.50 | 1.17 | 2.33 |
| 2.60 | −0.62 | −0.02 |
| 2.70 | −1.68 | −1.53 |
| 2.80 | −1.51 | −1.14 |
| 2.90 | −1.23 | −0.78 |
| 3.00 | −0.55 | −0.60 |
| 3.10 | −0.46 | −0.74 |
| 3.20 | −0.48 | −0.82 |
| 3.30 | 0.47 | −0.28 |
| 3.40 | 1.35 | 0.24 |
| 3.50 | 1.49 | 0.27 |
| 3.60 | 0.67 | −0.24 |
| 3.70 | −0.16 | −0.61 |
| 3.80 | −0.15 | −0.41 |
| 3.90 | 0.02 | −0.09 |
| 4.00 | 0.09 | 0.08 |
| 4.10 | 0.15 | 0.24 |
| 4.20 | 0.24 | 0.34 |
| 4.30 | 0.60 | 0.74 |
| 4.40 | 1.20 | 1.59 |
| 4.50 | 0.79 | 1.32 |
| 4.60 | −0.25 | 0.12 |
| 4.70 | −0.67 | −0.38 |
| 4.80 | −0.34 | −0.13 |
| 4.90 | 0.72 | 0.85 |
| 5.00 | 0.99 | 1.24 |
| 5.10 | −0.19 | 0.40 |
| 5.20 | −0.90 | −0.15 |
| 5.30 | −0.78 | −0.15 |
| 5.40 | −0.54 | −0.19 |
| 5.50 | −0.51 | −0.42 |
| 5.60 | −0.55 | −0.69 |
| 5.70 | −0.33 | −0.66 |
| 5.80 | 0.10 | −0.29 |
| 5.90 | 0.45 | 0.08 |
| 6.00 | 0.68 | 0.14 |
| 6.10 | 0.67 | −0.06 |
| 6.20 | 0.29 | −0.31 |
| 6.30 | 0.30 | −0.15 |
| 6.40 | 0.84 | 0.33 |
| 6.50 | 0.72 | 0.27 |
| 6.60 | 0.08 | −0.10 |
| 6.70 | −0.11 | −0.09 |
| 6.80 | −0.25 | 0.01 |
| 6.90 | −0.68 | −0.16 |
| 7.00 | −1.03 | −0.33 |
| 7.10 | −1.07 | −0.31 |
| 7.20 | −1.02 | −0.30 |
| 7.30 | −1.06 | −0.52 |
| 7.40 | −0.91 | −0.72 |
| 7.50 | −0.34 | −0.60 |
| 7.60 | 0.33 | −0.29 |
| 7.70 | 0.99 | 0.22 |
| 7.80 | 1.16 | 0.50 |
| 7.90 | 0.73 | 0.28 |
| 8.00 | 0.27 | 0.06 |

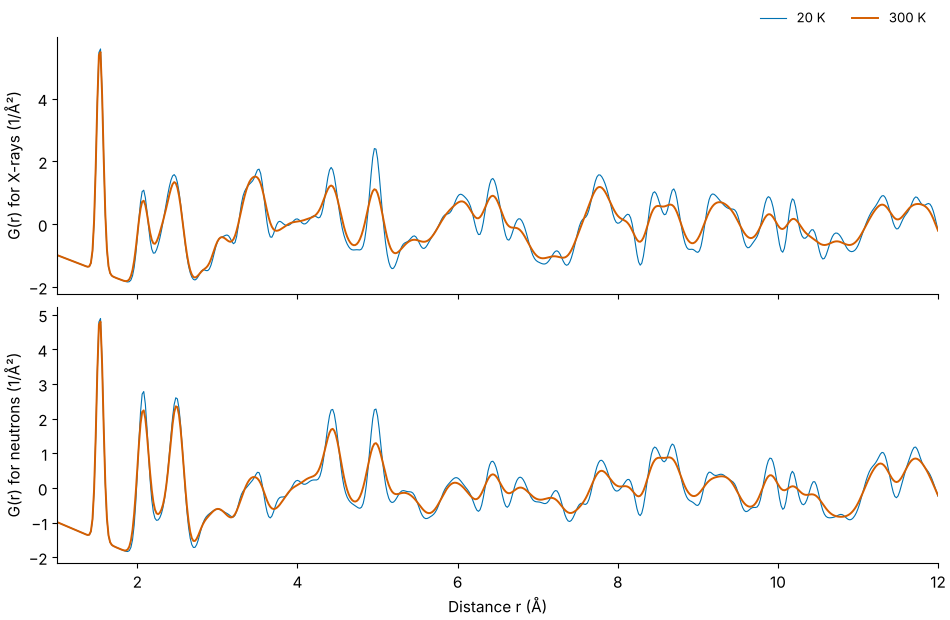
The reduced pair distribution function of F2 at 20 and 300 K, weighted for X-rays and for neutrons. The peaks' widths come from harmonic vibration alone, with no instrument's blur.

#### Kinetic energies and isotopes

An atom's kinetic energy K is half of its share of every mode's energy, and its mean force constant is its mass times its mean square angular frequency. K exceeds the classical 3kT/2 by an amount that, when hot, goes as the force constant over the mass, so among one element's sites the stiffest draws the heavy isotopes most. Modes too soft to count elsewhere are given their classical energy here. For a nominal isotope one unit heavier than the element's mean mass m, whether or not it has one, ln β = (K/kT − 3/2)/(m + 1), to first order in the mass. For the first site below at 300 K that is (60.598/25.852 − 1.5)/(16.00 + 1) = 49.65×10⁻³. Between two phases at equilibrium the difference of their 1000 ln β is the vibrational part of the fractionation, per thousand. In the heaviest elements the nucleus's size matters more.

| Element | Atoms | Nearest neighbour (Å) | K at 20 K (meV) | K at 300 K | K at 600 K | Force constant (N/m) | 1000 ln β at 300 K | At 600 K |
| --- | --- | --- | --- | --- | --- | --- | --- | --- |
| O | 1 | 1.534 | 46.820 | 60.598 | 90.466 | 354 | 49.65 | 14.69 |
| O | 1 | 1.520 | 47.445 | 61.244 | 91.003 | 371 | 51.12 | 15.30 |
| O | 1 | 1.523 | 48.015 | 61.001 | 90.669 | 359 | 50.57 | 14.92 |
| O | 1 | 1.535 | 49.375 | 61.727 | 91.053 | 369 | 52.22 | 15.36 |
| O | 1 | 1.530 | 48.999 | 62.082 | 91.400 | 380 | 53.03 | 15.75 |
| O | 1 | 1.515 | 48.073 | 61.747 | 91.297 | 379 | 52.27 | 15.63 |
| O | 1 | 1.545 | 48.408 | 60.879 | 90.486 | 352 | 50.29 | 14.71 |
| O | 1 | 1.538 | 47.561 | 60.545 | 90.341 | 349 | 49.53 | 14.55 |
| O | 1 | 1.509 | 47.694 | 61.818 | 91.449 | 385 | 52.43 | 15.81 |
| O | 1 | 1.527 | 49.966 | 62.169 | 91.365 | 378 | 53.23 | 15.71 |
| O | 1 | 1.550 | 47.808 | 60.186 | 89.977 | 336 | 48.71 | 14.13 |
| O | 1 | 1.519 | 47.531 | 60.767 | 90.582 | 357 | 50.04 | 14.82 |
| O | 1 | 1.543 | 47.288 | 60.116 | 90.005 | 338 | 48.55 | 14.16 |
| O | 1 | 1.537 | 47.786 | 60.731 | 90.455 | 352 | 49.96 | 14.68 |
| O | 1 | 1.526 | 46.898 | 60.720 | 90.538 | 356 | 49.93 | 14.77 |
| O | 1 | 1.525 | 49.957 | 62.192 | 91.435 | 381 | 53.28 | 15.79 |
| O | 1 | 1.530 | 47.003 | 61.137 | 90.885 | 367 | 50.88 | 15.17 |
| O | 1 | 1.551 | 46.214 | 59.750 | 89.795 | 333 | 47.72 | 13.93 |
| O | 1 | 1.547 | 47.198 | 60.178 | 90.022 | 338 | 48.70 | 14.18 |
| O | 1 | 1.548 | 48.604 | 60.929 | 90.445 | 350 | 50.41 | 14.66 |
| O | 1 | 1.524 | 46.881 | 60.395 | 90.325 | 350 | 49.19 | 14.53 |
| O | 1 | 1.524 | 45.141 | 60.054 | 90.256 | 350 | 48.41 | 14.45 |
| O | 1 | 1.545 | 46.296 | 59.779 | 89.860 | 335 | 47.79 | 14.00 |
| O | 1 | 1.534 | 47.929 | 60.816 | 90.532 | 355 | 50.15 | 14.76 |
| O | 1 | 1.535 | 46.277 | 60.442 | 90.399 | 352 | 49.30 | 14.61 |
| O | 1 | 1.543 | 49.280 | 61.351 | 90.697 | 357 | 51.37 | 14.95 |
| O | 1 | 1.529 | 47.299 | 60.357 | 90.263 | 347 | 49.10 | 14.46 |
| O | 1 | 1.519 | 45.533 | 59.895 | 90.118 | 345 | 48.05 | 14.29 |
| O | 1 | 1.528 | 50.296 | 62.406 | 91.498 | 382 | 53.77 | 15.86 |
| O | 1 | 1.541 | 48.083 | 60.783 | 90.462 | 352 | 50.07 | 14.68 |
| O | 1 | 1.574 | 44.496 | 57.761 | 88.399 | 291 | 43.20 | 12.34 |
| O | 1 | 1.528 | 50.542 | 62.227 | 91.341 | 376 | 53.36 | 15.68 |
| P | 1 | 1.520 | 62.248 | 72.171 | 97.842 | 1090 | 40.40 | 12.27 |
| P | 1 | 1.515 | 62.901 | 72.972 | 98.480 | 1129 | 41.37 | 12.66 |
| P | 1 | 1.523 | 60.909 | 71.083 | 97.066 | 1044 | 39.08 | 11.80 |
| P | 1 | 1.519 | 61.588 | 71.604 | 97.445 | 1067 | 39.71 | 12.03 |
| P | 1 | 1.509 | 60.644 | 70.948 | 96.996 | 1041 | 38.92 | 11.76 |
| P | 1 | 1.524 | 61.867 | 71.927 | 97.673 | 1080 | 40.10 | 12.17 |
| P | 1 | 1.528 | 61.457 | 71.743 | 97.583 | 1076 | 39.88 | 12.11 |
| P | 1 | 1.519 | 61.013 | 71.117 | 97.089 | 1046 | 39.12 | 11.82 |
| Ca | 1 | 2.315 | 19.851 | 42.736 | 79.602 | 132 | 3.73 | 0.96 |
| Ca | 1 | 2.323 | 19.411 | 42.493 | 79.472 | 123 | 3.50 | 0.90 |
| Ca | 1 | 2.341 | 18.895 | 42.283 | 79.362 | 116 | 3.30 | 0.85 |
| Ca | 1 | 2.303 | 20.503 | 42.882 | 79.675 | 136 | 3.86 | 1.00 |
| Ca | 1 | 2.335 | 20.260 | 42.824 | 79.646 | 134 | 3.81 | 0.98 |
| Ca | 1 | 2.240 | 21.614 | 43.549 | 80.035 | 160 | 4.49 | 1.17 |
| Sc | 1 | 2.061 | 28.423 | 46.536 | 81.648 | 298 | 6.53 | 1.72 |
| Sc | 1 | 2.023 | 26.967 | 46.103 | 81.431 | 282 | 6.17 | 1.63 |
| Sc | 1 | 2.032 | 27.702 | 46.187 | 81.460 | 284 | 6.24 | 1.64 |
| Sc | 1 | 2.028 | 27.035 | 45.918 | 81.316 | 274 | 6.01 | 1.58 |

### Limits

As a test, six supercells were drawn from the harmonic phonons' own distribution of displacements, with zero-point motion. This is the rms force that the harmonic constants miss in them, as a share of the whole, at the first of 100, 300 and 600 K where it passes 40%. The test's supercell is smaller than the phonons', and has harmonic constants of its own. A large share need not shift an element's mean frequency much.

| T (K) | All atoms of F2 | O | P | Ca | Sc |
| --- | --- | --- | --- | --- | --- |
| 600 | 29% | 32% | 23% | 42% | 30% |

The motion is harmonic, so the peaks are symmetric. These values have no error bar of their own. With the force constants interpolated between the supercell's own wave vectors, F2 has imaginary modes down to 0.19i THz, which are left out of any sum that meets them. At q = (1/24, −1/12, −1/8) in the conventional cell's reciprocal axes, interpolation gives 0.19i THz, and a supercell that holds that wave vector gives 0.54 THz. So that mode is an artefact of the interpolation. For Ca in F2 42% of the rms force isn't harmonic at 600 K, so that element's motion is rough from there. No separate long-range electric term is added to the phonons, so the splitting of longitudinal from transverse optical modes is missing at Γ and rough near it.

## Optical properties of Ca3Sc2P4O16 in polymorph F2

Values are for ordering F2-1 (P1) alone. It stands for 100% of this polymorph's weight at 300 K, which includes any orderings that have no DFT of their own.

#### Set-up

The cell has 50 atoms, and these vectors in Å, which fix the axes x, y and z and all fractional coordinates: a₁ = (4.9558, 0.0052, -0.0069); a₂ = (0.3311, 8.6589, 0.0139); a₃ = (-0.0021, 1.1618, 14.7673). The ground state is that of r²SCAN+rVV10 in VASP, at 600 eV on a 4×2×1 mesh, with 336 valence electrons.

```
       N       E                     dE             d eps       ncg     rms          rms(c)
DAV:   1    -0.538605485200E+03   -0.53861E+03   -0.10437E+01  4416   0.189E+01    0.337E+00
DAV:   2    -0.538549219918E+03    0.56265E-01   -0.95994E-01  4808   0.689E+00    0.273E+00
DAV:   3    -0.538543845383E+03    0.53745E-02   -0.16184E-01  5104   0.187E+00    0.220E+00
DAV:   4    -0.538544606457E+03   -0.76107E-03   -0.24203E-02  4800   0.957E-01    0.327E-01
DAV:   5    -0.538543286524E+03    0.13199E-02   -0.66596E-03  4928   0.470E-01    0.166E-01
DAV:   6    -0.538543386403E+03   -0.99880E-04   -0.24575E-03  4768   0.259E-01    0.806E-02
DAV:   7    -0.538543360794E+03    0.25609E-04   -0.18960E-04  4040   0.774E-02    0.536E-02
DAV:   8    -0.538543339316E+03    0.21478E-04   -0.11833E-04  3696   0.645E-02    0.154E-02
DAV:   9    -0.538543332616E+03    0.66993E-05   -0.14641E-05  2160   0.347E-02
   1 F= -.53854333E+03 E0= -.53854333E+03  d E =-.929157E-44
```

Its density was then held while many empty bands were found on other meshes. ε₂ is the sum of the squared dipoles of all the vertical transitions at each energy, integrated by tetrahedra, and ε₁ follows from it by the Kramers–Kronig relation. This treats electrons and holes as independent, so it has no excitons, no local fields and no transitions that need a phonon. These are the optical run's main settings.

```
ENCUT = 600
NBANDS = 353
ISMEAR = -5
SIGMA = 0.03
METAGGA = R2SCAN
LUSE_VDW = True
BPARAM = 11.95
CPARAM = 0.0093
ICHARG = 11
LOPTICS = True
OMEGAMAX = 120
NEDOS = 12001
CSHIFT = 1e-06
```

#### Convergence

On the 4×2×1 mesh VASP's real part begins with the static tensor:

```
  frequency dependent      REAL DIELECTRIC FUNCTION (independent particle, no local field effects) density-density
     E(ev)        X           Y           Z          XY          YZ          ZX
    0.000000    2.842913    2.879040    2.881936    0.010773   -0.004341    0.007648
```

On the 5×3×2 mesh VASP's real part begins with the static tensor:

```
  frequency dependent      REAL DIELECTRIC FUNCTION (independent particle, no local field effects) density-density
     E(ev)        X           Y           Z          XY          YZ          ZX
    0.000000    2.853731    2.890647    2.891241    0.008930   -0.004826    0.008771
```

| Mesh | Distinct points | Bands | Complete to (eV) | Least direct gap (eV) | ε₁(0) along x | Along y | Along z | Mean |
| --- | --- | --- | --- | --- | --- | --- | --- | --- |
| 4×2×1 | 6 | 360 | 23.56 | 5.049 | 2.843 | 2.879 | 2.882 | 2.868 |
| 5×3×2 | 16 | 368 | 24.24 | 5.049 | 2.854 | 2.891 | 2.891 | 2.879 |

A run is complete up to its top band's lowest level, measured from the valence top. VASP rounds the number of bands up to suit its processors, so two meshes can have unlike numbers. The finer mesh is the one used from here on. As a check, the static limit was also summed directly from the dipoles at the mesh's points, as ε = 1 + (8π e²/V) Σ w r²/ΔE, where r² is the squared dipole as a mean over x, y and z, with e² = 14.400 eV Å, V = 633.59 Å³ and w each point's weight with its spins. That gives 2.871, against 2.879 from VASP. Up to 21 eV, where both runs are complete, this sum is 2.649 on the coarser mesh and 2.649 on the finer. The table shows how this sum and the oscillator strengths build up with the transitions' energy.

| Up to (eV) | ε₁(0) so far | Electrons' worth of strength |
| --- | --- | --- |
| 6 | 1.073 | 1.11 |
| 7 | 1.184 | 3.18 |
| 8 | 1.317 | 6.70 |
| 9 | 1.509 | 13.10 |
| 10 | 1.711 | 21.45 |
| 11 | 1.871 | 29.56 |
| 12 | 2.014 | 38.21 |
| 13 | 2.134 | 46.77 |
| 14 | 2.226 | 54.47 |
| 16 | 2.375 | 69.84 |
| 18 | 2.505 | 87.04 |
| 20 | 2.613 | 104.79 |
| 22 | 2.678 | 118.04 |
| 24 | 2.723 | 128.82 |
| 26 | 2.750 | 136.60 |
| 28 | 2.794 | 151.36 |
| 30 | 2.825 | 163.15 |
| all | 2.871 | 187.77 |

A complete set of bands would give about the cell's 336 electrons, so 148 are missing, all in transitions above 24.24 eV. One electron's strength at the energy ΔE adds (4π e² ħ²/mV)/ΔE² = 2.18 eV²/ΔE² to the static permittivity. So the permittivity here is too low, by at most 148 × 2.18/24.24² = 0.55, and by less as far as those transitions lie higher.

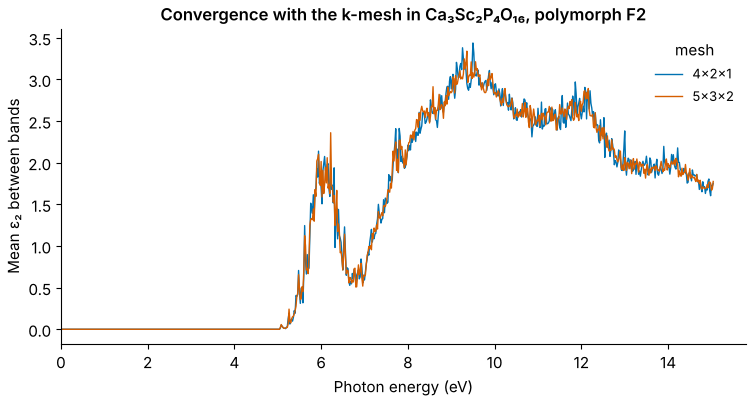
The mean ε₂ of transitions between bands on each k-mesh, as calculated, with no shift and no further smoothing.

#### The gap

The band edges were sought on the finer mesh and in a further run at the held density, at Γ and at the band edges' own points. These are VASP's levels in eV round the gap, where the edges and the least direct gap lie.

```
 k-point     1 :       0.0000    0.0000    0.0000
  band No.  band energies     occupation
    167       2.9614      2.00000
    168       3.0537      2.00000
    169       8.1029      0.00000
    170       8.2770      0.00000
 k-point     2 :       0.4000    0.0000    0.5000
  band No.  band energies     occupation
    167       2.9677      2.00000
    168       2.9753      2.00000
    169       8.0480      0.00000
    170       8.2336      0.00000
```

So r²SCAN+rVV10 has the valence top at Γ and the conduction bottom at (0.4, 0, 0.5), and its gap is 8.0480 − 3.0537 = 4.994 eV. The least direct gap is 5.049 eV, at Γ.

A semilocal functional tends to make gaps too narrow, so the levels were calculated again in the hybrid HSE06. A gap needs fewer k-points than a spectrum does. It was run at 500 eV on a 3×2×1 mesh, with the band edges' own points added at no weight where the mesh lacks them. r²SCAN was run first with the same settings and no rVV10, to give the starting orbitals and a gap to compare with.

```
 k-point     1 :       0.0000    0.0000    0.0000
  band No.  band energies     occupation
    167       2.9759      2.00000
    168       3.0685      2.00000
    169       8.1237      0.00000
    170       8.2940      0.00000
 k-point     5 :       0.4000    0.0000    0.5000
  band No.  band energies     occupation
    167       2.9832      2.00000
    168       2.9914      2.00000
    169       8.0671      0.00000
    170       8.2504      0.00000
```

Its gap is 8.0671 − 3.0685 = 4.999 eV, and its least direct gap among these few points 5.055 eV. The hybrid then took these settings and cycles.

```
ENCUT = 500
NBANDS = 192
GGA = PE
LHFCALC = True
HFSCREEN = 0.20787
PRECFOCK = Fast
```

```
       N       E                     dE             d eps       ncg     rms          rms(c)
DAV:   1    -0.515690272530E+03   -0.51569E+03   -0.47694E+00  3120   0.136E+01    0.256E+00
DAV:   2    -0.515737427392E+03   -0.47155E-01   -0.40452E-01  3760   0.351E+00    0.268E+00
DAV:   3    -0.515724865366E+03    0.12562E-01   -0.51053E-02  3424   0.886E-01    0.212E+00
DAV:   4    -0.515719233530E+03    0.56318E-02   -0.10567E-02  2816   0.524E-01    0.159E+00
DAV:   5    -0.515717049920E+03    0.21836E-02   -0.27177E-03  1664   0.337E-01    0.118E+00
DAV:   6    -0.515716342055E+03    0.70787E-03   -0.38459E-03  2176   0.333E-01    0.867E-01
DAV:   7    -0.515716084992E+03    0.25706E-03   -0.81107E-04  1440   0.240E-01
   1 F= -.51571608E+03 E0= -.51571608E+03  d E =-.340701E-37
```

These are its levels at every point that was run.

```
 k-point     1 :       0.0000    0.0000    0.0000
  band No.  band energies     occupation
    167       2.1659      2.00000
    168       2.2475      2.00000
    169       8.8013      0.00000
    170       8.9892      0.00000
 k-point     2 :       0.3333    0.0000    0.0000
  band No.  band energies     occupation
    167       2.1645      2.00000
    168       2.1844      2.00000
    169       8.7661      0.00000
    170       8.9216      0.00000
 k-point     3 :       0.0000    0.5000    0.0000
  band No.  band energies     occupation
    167       2.1560      2.00000
    168       2.1680      2.00000
    169       8.8311      0.00000
    170       8.9486      0.00000
 k-point     4 :       0.3333    0.5000    0.0000
  band No.  band energies     occupation
    167       2.1500      2.00000
    168       2.1792      2.00000
    169       8.7809      0.00000
    170       8.9249      0.00000
 k-point     5 :       0.4000    0.0000    0.5000
  band No.  band energies     occupation
    167       2.1649      2.00000
    168       2.1835      2.00000
    169       8.7447      0.00000
    170       8.9199      0.00000
```

The valence top lies at Γ and the conduction bottom at (0.4, 0, 0.5), so the gap is 8.7447 − 2.2475 = 6.497 eV. Among these points the least direct gap is 6.554 eV, at Γ. At the same settings the hybrid thus changes the gap by +1.499 eV. Those settings, with no rVV10, a lower cutoff and fewer points, take the gap from r²SCAN+rVV10's 4.994 to 4.999 eV, which no error bar here covers. Against the gap of the spectrum's own bands, HSE06's lies 6.4972 − 4.9943 = 1.5029 eV higher. Moving all their empty levels up by that puts their least direct gap at 5.049 + 1.503 = 6.55 eV.

For an error bar both were run again on a 2×1×1 mesh. First r²SCAN, then HSE06:

```
 k-point     1 :       0.0000    0.0000    0.0000
  band No.  band energies     occupation
    167       2.9792      2.00000
    168       3.0689      2.00000
    169       8.1234      0.00000
    170       8.2945      0.00000
 k-point     2 :       0.5000    0.0000    0.0000
  band No.  band energies     occupation
    167       2.9875      2.00000
    168       2.9942      2.00000
    169       8.0572      0.00000
    170       8.2470      0.00000
```

```
 k-point     1 :       0.0000    0.0000    0.0000
  band No.  band energies     occupation
    167       2.1624      2.00000
    168       2.2423      2.00000
    169       8.8046      0.00000
    170       8.9921      0.00000
 k-point     2 :       0.5000    0.0000    0.0000
  band No.  band energies     occupation
    167       2.1637      2.00000
    168       2.1821      2.00000
    169       8.7379      0.00000
    170       8.9171      0.00000
```

Here the gaps are 8.0572 − 3.0689 = 4.988 eV and 8.7379 − 2.2423 = 6.496 eV, so the hybrid's change is +1.507 eV. HSE06's gaps on the two meshes differ by |6.4972 − 6.4956| = 0.0016 eV.

Spin–orbit coupling was left out, since no p, d or f shell of arsenic or a heavier element makes up 5% of either band edge.

#### Which transitions are allowed

A transition's oscillator strength along an axis is f = ΔE |r|² / (ħ²/2m), with r the dipole between its two states, read from VASP's file WAVEDER. It is added up over degenerate levels, for one spin. ħ²/2m is 3.810 eV Å². Here and below, physical constants are CODATA's. V1 is the highest filled band and C1 the lowest empty one. Here a transition counts as allowed if f reaches 0.05 along some axis, as forbidden if it stays under 0.001, and as weak in between. These are the lowest at the points of the further run, among those from at most the 11 highest filled bands to at most the 7 lowest empty ones, with r²SCAN+rVV10's own energies.

At Γ:

| ΔE (eV) | From | To | r² along x, y, z (Å²) | f along x | f along y | f along z | Kind |
| --- | --- | --- | --- | --- | --- | --- | --- |
| 5.049 | V1 (O p 99%) | C1 (Sc d 89%) | 0.0001, 0.0001, 0.0000 | 0.0002 | 0.0001 | 0.0000 | forbidden |
| 5.142 | V2 (O p 98%) | C1 (Sc d 89%) | 0.0001, 0.0005, 0.0000 | 0.0001 | 0.0006 | 0.0000 | forbidden |
| 5.176 | V3 (O p 97%) | C1 (Sc d 89%) | 0.0000, 0.0026, 0.0028 | 0.0000 | 0.0035 | 0.0039 | weak |
| 5.191 | V4 (O p 97%) | C1 (Sc d 89%) | 0.0001, 0.0000, 0.0000 | 0.0001 | 0.0001 | 0.0000 | forbidden |
| 5.223 | V1 (O p 99%) | C2 (Sc d 90%) | 0.0006, 0.0019, 0.0008 | 0.0008 | 0.0026 | 0.0010 | weak |
| 5.248 | V1 (O p 99%) | C3 (Sc d 88%) | 0.0001, 0.0055, 0.0006 | 0.0001 | 0.0076 | 0.0009 | weak |
| 5.269 | V1 (O p 99%) | C4 (Sc d 89%) | 0.0003, 0.0006, 0.0016 | 0.0004 | 0.0008 | 0.0022 | weak |
| 5.295 | V5 (O p 98%) | C1 (Sc d 89%) | 0.0000, 0.0001, 0.0030 | 0.0000 | 0.0001 | 0.0042 | weak |
| 5.316 | V2 (O p 98%) | C2 (Sc d 90%) | 0.0001, 0.0005, 0.0000 | 0.0002 | 0.0007 | 0.0000 | forbidden |
| 5.340 | V2 (O p 98%) | C3 (Sc d 88%) | 0.0020, 0.0001, 0.0002 | 0.0028 | 0.0001 | 0.0003 | weak |
| 5.350 | V3 (O p 97%) | C2 (Sc d 90%) | 0.0011, 0.0001, 0.0004 | 0.0015 | 0.0001 | 0.0006 | weak |
| 5.361 | V2 (O p 98%) | C4 (Sc d 89%) | 0.0010, 0.0014, 0.0001 | 0.0014 | 0.0020 | 0.0002 | weak |

At (0.4, 0, 0.5):

| ΔE (eV) | From | To | r² along x, y, z (Å²) | f along x | f along y | f along z | Kind |
| --- | --- | --- | --- | --- | --- | --- | --- |
| 5.073 | V1 (O p 98%) | C1 (Sc d 89%) | 0.0011, 0.0002, 0.0027 | 0.0015 | 0.0003 | 0.0037 | weak |
| 5.080 | V2 (O p 98%) | C1 (Sc d 89%) | 0.0005, 0.0002, 0.0042 | 0.0006 | 0.0002 | 0.0056 | weak |
| 5.258 | V1 (O p 98%) | C2 (Sc d 88%) | 0.0012, 0.0005, 0.0107 | 0.0016 | 0.0007 | 0.0148 | weak |
| 5.266 | V2 (O p 98%) | C2 (Sc d 88%) | 0.0039, 0.0008, 0.0018 | 0.0054 | 0.0012 | 0.0024 | weak |
| 5.267 | V3 (O p 97%) | C1 (Sc d 89%) | 0.0005, 0.0003, 0.0000 | 0.0007 | 0.0005 | 0.0000 | forbidden |
| 5.336 | V1 (O p 98%) | C3 (Sc d 90%) | 0.0009, 0.0017, 0.0042 | 0.0013 | 0.0023 | 0.0059 | weak |
| 5.341 | V4 (O p 97%) | C1 (Sc d 89%) | 0.0002, 0.0004, 0.0004 | 0.0003 | 0.0006 | 0.0006 | forbidden |
| 5.343 | V2 (O p 98%) | C3 (Sc d 90%) | 0.0043, 0.0005, 0.0020 | 0.0061 | 0.0007 | 0.0029 | weak |
| 5.373 | V5 (O p 97%) | C1 (Sc d 89%) | 0.0005, 0.0003, 0.0070 | 0.0007 | 0.0004 | 0.0098 | weak |
| 5.401 | V1 (O p 98%) | C4 (Sc d 89%) | 0.0000, 0.0015, 0.0003 | 0.0000 | 0.0022 | 0.0004 | weak |
| 5.409 | V2 (O p 98%) | C4 (Sc d 89%) | 0.0030, 0.0017, 0.0007 | 0.0042 | 0.0023 | 0.0010 | weak |
| 5.431 | V6 (O p 97%) | C1 (Sc d 89%) | 0.0003, 0.0019, 0.0024 | 0.0004 | 0.0027 | 0.0034 | weak |

The lowest transition, at Γ, goes from O p 99% to Sc d 89%. It is forbidden. None of the transitions listed is allowed.

#### The spectrum

These are rows of VASP's imaginary part, every 0.1 eV and then every 0.5, on the 5×3×2 mesh, from just under the gap, before any shift.

```
  frequency dependent IMAGINARY DIELECTRIC FUNCTION (independent particle, no local field effects) density-density
     E(ev)      X         Y         Z        XY        YZ        ZX
    4.800000    0.000000    0.000000    0.000000    0.000000    0.000000    0.000000
    4.900000    0.000000    0.000000    0.000000    0.000000    0.000000    0.000000
    5.000000    0.000000    0.000000    0.000000    0.000000    0.000000    0.000000
    5.100000    0.019673    0.026244    0.060531    0.000018   -0.016329    0.023381
    5.200000    0.022036    0.026844    0.040547    0.002266   -0.020053   -0.000826
    5.300000    0.051332    0.060190    0.097722    0.001554   -0.022186    0.014720
    5.400000    0.129606    0.317630    0.245258    0.049563    0.048815    0.070082
    5.500000    0.458833    0.472676    0.484356    0.102696    0.043510    0.290460
    5.600000    0.499734    0.406128    0.851026    0.010144   -0.168171    0.159366
    5.700000    0.496551    0.670121    0.777745    0.070265   -0.092197    0.050006
    5.800000    1.286265    1.142042    1.536242    0.089431    0.011282    0.293548
    5.900000    1.985236    2.263023    1.646587   -0.038881   -0.335682    0.031443
    6.000000    2.484351    2.070804    1.881668   -0.408526   -0.306275   -0.064742
    6.100000    2.368440    1.826057    1.857490   -0.082233   -0.077220   -0.273247
    6.200000    1.611569    1.265795    1.828463   -0.254137    0.120121   -0.002794
    6.300000    1.921902    1.990874    1.324571   -0.231002   -0.126689    0.471709
    6.400000    1.114023    1.928311    1.046256   -0.498846   -0.331155    0.180363
    6.500000    0.608493    0.963241    0.531930   -0.025592   -0.006212   -0.011775
    6.600000    0.629773    0.915779    0.676348    0.074665   -0.086662    0.071631
    6.700000    0.532693    0.711343    0.458093    0.061117   -0.192282   -0.000175
    6.800000    0.476899    0.377550    0.626055    0.061168   -0.019482    0.012185
    6.900000    0.551271    0.570401    0.706290    0.056137   -0.075460   -0.015715
    7.000000    0.568482    0.537968    0.773230    0.158483    0.041419    0.117655
    7.100000    0.881320    0.750172    1.341099    0.043150    0.185706    0.314100
    7.200000    1.176889    0.974997    1.192772    0.001303    0.171071    0.190219
    7.300000    1.194535    1.018558    1.356859    0.098388   -0.055933    0.131181
    7.400000    1.319359    1.356229    1.526287    0.089711   -0.069631    0.014747
    7.500000    1.555628    1.407520    1.694939   -0.046267    0.173901    0.065378
    7.600000    1.936301    1.573637    1.908069    0.029431   -0.065863   -0.191018
    7.700000    2.498968    1.678802    2.299990   -0.279759    0.288863   -0.442958
    7.800000    2.350435    1.981059    2.594317   -0.132334    0.158166   -0.655144
    7.900000    2.065891    1.992716    1.864884   -0.035146   -0.037963   -0.096844
    8.000000    2.010728    2.218707    2.192184    0.062255   -0.161063   -0.152291
    8.100000    2.441716    2.123106    2.234765    0.068696    0.116188   -0.103056
    8.200000    2.772227    2.287649    2.404608    0.063291   -0.036679   -0.111441
    8.300000    2.726086    2.778516    2.394055   -0.020313   -0.185459    0.144968
    8.400000    2.667233    2.817639    2.164216   -0.151775   -0.028310    0.159196
    8.500000    2.646875    2.539764    2.209135   -0.077306    0.011376    0.089018
    8.600000    2.603900    2.614988    2.321197   -0.075241    0.023578    0.093447
    8.700000    2.857827    2.599010    2.467703   -0.230401    0.038184   -0.057700
    8.800000    2.658463    2.723311    2.545242   -0.238251   -0.001031    0.136389
    8.900000    2.728735    2.753347    2.578213   -0.189027    0.006322    0.110873
    9.000000    2.589665    3.043962    2.803522    0.089488   -0.103257    0.073351
    9.100000    2.672024    3.373810    3.223238    0.080232   -0.050935   -0.077132
    9.200000    3.036065    3.311280    3.063313    0.203176   -0.017979   -0.077662
    9.300000    2.947700    3.674517    3.040664    0.404125   -0.033409   -0.032420
    9.400000    2.909058    3.242027    3.123692    0.296118    0.191457    0.023857
    9.500000    3.020864    3.197505    3.194458    0.270049    0.141048    0.100198
    9.600000    2.763625    3.437256    3.308477    0.259206   -0.089294    0.144077
    9.700000    2.685577    3.068340    2.802578    0.098642    0.057708   -0.029843
    9.800000    2.673144    3.056583    2.809708   -0.002584    0.115378   -0.019219
    9.900000    2.633649    3.293216    3.108564   -0.054777    0.106492    0.001685
   10.000000    2.370862    3.012695    3.092722    0.000897    0.319389   -0.062499
   10.100000    2.364351    2.970347    3.052376   -0.021232    0.145382   -0.022697
   10.200000    2.459730    2.882100    2.726354   -0.011751   -0.094983    0.003607
   10.300000    2.517580    2.695128    2.736333   -0.036866   -0.095477    0.060404
   10.400000    2.697483    2.714585    2.967311   -0.084472    0.072433    0.050857
   10.500000    2.495763    2.429006    2.720620   -0.056060    0.017431    0.026321
   10.600000    2.528690    2.470264    2.692334   -0.107688    0.019852   -0.010619
   10.700000    2.762484    2.538923    3.017674   -0.062798   -0.109436   -0.141566
   10.800000    2.229432    2.236128    2.635554   -0.051775   -0.024869   -0.167280
   10.900000    2.399970    2.507118    2.869274   -0.058475   -0.028071   -0.072316
   11.000000    2.318892    2.383171    2.699850   -0.064473    0.051769   -0.140284
   11.100000    2.410317    2.396727    2.648017   -0.064383    0.079745   -0.050234
   11.200000    2.582560    2.508412    2.760390   -0.077896    0.039012   -0.149596
   11.300000    2.444251    2.255529    2.633511   -0.048943    0.106782   -0.073746
   11.400000    2.667391    2.430580    2.648203    0.035250    0.062192   -0.186529
   11.500000    2.703369    2.468796    2.875790    0.186995    0.193603    0.134390
   11.600000    2.514003    2.465234    2.615229    0.034310    0.149414   -0.022607
   11.700000    2.535039    2.704593    2.802167    0.061865    0.074794   -0.038932
   11.800000    2.644569    2.391695    2.515748   -0.029067    0.071058   -0.024486
   11.900000    2.474646    2.517263    2.735874    0.008006    0.089147   -0.107285
   12.000000    2.458559    2.660075    2.840638    0.174687   -0.060095    0.029830
   12.100000    2.376110    2.755854    3.125647    0.095939    0.059772    0.052613
   12.200000    2.443190    2.547276    2.662455    0.160372    0.028759    0.155117
   12.300000    2.405434    2.297367    2.407932    0.092280    0.010734    0.060008
   12.400000    2.319328    2.275331    2.486033    0.030321   -0.003430    0.058259
   12.500000    2.324226    2.155236    2.374385   -0.043275    0.000818    0.062220
   12.600000    2.425381    2.226748    2.512300    0.098944   -0.086133    0.001098
   12.700000    2.578893    2.141166    2.369029    0.074385   -0.035519    0.007581
   12.800000    2.099197    2.140804    2.125036   -0.051444   -0.012440    0.088064
   12.900000    2.134362    2.170164    2.216900    0.018628   -0.070616    0.039866
   13.000000    2.035613    2.049104    2.192444    0.058911    0.060860    0.090734
   13.100000    1.843618    1.927431    2.038275    0.064103    0.065561    0.084589
   13.200000    2.101367    2.053262    2.052138    0.143723    0.002849    0.109220
   13.300000    1.915120    1.950378    2.007321    0.176409    0.010063    0.056807
   13.400000    1.891571    2.031999    1.901398    0.021266   -0.071896   -0.033771
   13.500000    1.979036    1.840406    2.000752   -0.035729   -0.059555   -0.048889
   13.600000    1.898071    1.803710    1.876842   -0.000636   -0.120856   -0.015621
   13.700000    1.981939    1.783513    1.936411    0.040517   -0.041670   -0.050069
   13.800000    1.924782    1.872288    1.901784   -0.083092    0.043541   -0.026315
   13.900000    1.924547    1.888448    1.950026    0.032899   -0.138130   -0.035215
   14.000000    1.934054    2.009132    2.135609   -0.004086    0.019293   -0.082714
   14.100000    1.846136    2.001273    2.150037   -0.029946    0.046937   -0.063829
   14.200000    2.026598    2.061273    1.991415   -0.031745    0.020680   -0.000078
   14.300000    1.888789    1.810676    1.842909    0.042276    0.031560   -0.033605
   14.400000    2.097530    1.897786    2.027712   -0.120993    0.023607    0.070487
   14.500000    1.998301    1.822199    1.991756   -0.002917    0.016303   -0.046433
   14.600000    1.817376    1.860397    1.791455   -0.059177    0.052313   -0.081068
   14.700000    1.835704    1.917379    1.693110    0.037199   -0.006125   -0.033877
   14.800000    1.624110    1.885913    1.542549   -0.090398    0.053373    0.032568
   14.900000    1.801482    1.928461    1.575210    0.074667   -0.046162   -0.001312
   15.000000    1.644845    1.795734    1.496239    0.033540   -0.056473   -0.038461
   15.500000    1.631983    1.800326    1.640767    0.036144    0.031948    0.013918
   16.000000    1.708868    1.697008    1.578665    0.046392    0.029139    0.008787
   16.500000    1.798450    1.762167    1.664151    0.073093    0.025562    0.055554
   17.000000    1.786110    1.677379    1.711159    0.072120    0.029135    0.081368
   17.500000    1.646857    1.756034    1.671143    0.001149    0.007513    0.032086
   18.000000    1.843285    1.854047    1.721917   -0.056502   -0.052572    0.000285
   18.500000    1.693038    1.578894    1.883842   -0.031008   -0.001281    0.002282
   19.000000    1.593393    1.483463    1.639761   -0.038100   -0.040722   -0.037117
   19.500000    1.452352    1.372091    1.565578   -0.023500   -0.037355   -0.000204
   20.000000    1.217140    1.235995    1.277519   -0.001911    0.016555    0.021437
   20.500000    1.136669    1.078900    1.202283    0.020521   -0.014588    0.009648
   21.000000    1.076785    1.045787    1.076029   -0.000922   -0.017412   -0.013887
   21.500000    1.000645    0.995311    1.013187   -0.025643    0.009931   -0.048334
   22.000000    0.892232    0.936590    0.904072    0.007304   -0.001883   -0.027511
   22.500000    0.850435    0.908710    0.833532   -0.002450    0.001515   -0.020247
   23.000000    0.773081    0.816617    0.782955   -0.009187    0.009177    0.029498
```

Every transition under 30 eV was moved up by the 1.503 eV that brings the gap to HSE06's, with its dipole kept, and ε₁ was found again. That takes the mean static permittivity from 2.88 to 2.66, with principal values from 2.63 to 2.67.

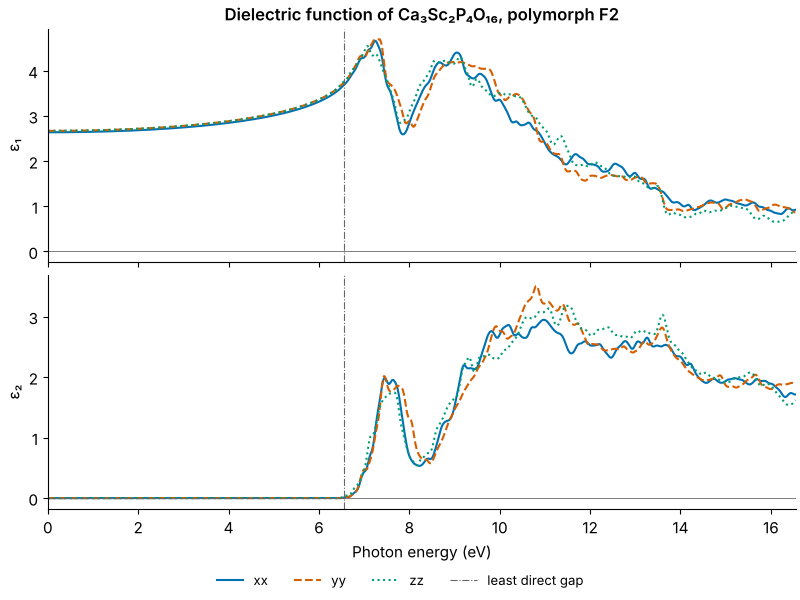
The real (top) and imaginary (bottom) diagonal parts of the dielectric tensor from independent transitions in r²SCAN+rVV10, moved up by 1.50 eV to HSE06's gap, smoothed by 0.05 eV.

The table gives the tensor that results, in the axes above, each value as a mean over 0.02 eV. The complex index is n + ik = √ε, the absorption coefficient is α = 4πk/λ, and the reflectance face on is |(√ε − 1)/(√ε + 1)|². In the table n, k and α are those of the mean of the tensor's diagonal, and R is the mean over its three principal polarisations.

| Energy (eV) | ε₁ xx | ε₁ yy | ε₁ zz | ε₁ xy | ε₁ xz | ε₁ yz | ε₂ xx | ε₂ yy | ε₂ zz | ε₂ xy | ε₂ xz | ε₂ yz | n | k | α (1/µm) | R (%) |
| --- | --- | --- | --- | --- | --- | --- | --- | --- | --- | --- | --- | --- | --- | --- | --- | --- |
| 0.0 | 2.64 | 2.67 | 2.67 | 0.01 | 0.01 | 0.00 | 0.00 | 0.00 | 0.00 | 0.00 | 0.00 | 0.00 | 1.631 | 0.000 | 0.00 | 5.7 |
| 0.5 | 2.64 | 2.67 | 2.67 | 0.01 | 0.01 | 0.00 | 0.00 | 0.00 | 0.00 | 0.00 | 0.00 | 0.00 | 1.632 | 0.000 | 0.00 | 5.8 |
| 1.0 | 2.65 | 2.68 | 2.68 | 0.01 | 0.01 | 0.00 | 0.00 | 0.00 | 0.00 | 0.00 | 0.00 | 0.00 | 1.634 | 0.000 | 0.00 | 5.8 |
| 1.5 | 2.66 | 2.70 | 2.70 | 0.01 | 0.01 | 0.00 | 0.00 | 0.00 | 0.00 | 0.00 | 0.00 | 0.00 | 1.639 | 0.000 | 0.00 | 5.9 |
| 2.0 | 2.68 | 2.72 | 2.72 | 0.01 | 0.01 | 0.00 | 0.00 | 0.00 | 0.00 | 0.00 | 0.00 | 0.00 | 1.645 | 0.000 | 0.00 | 5.9 |
| 2.5 | 2.71 | 2.74 | 2.74 | 0.01 | 0.01 | 0.00 | 0.00 | 0.00 | 0.00 | 0.00 | 0.00 | 0.00 | 1.653 | 0.000 | 0.00 | 6.1 |
| 3.0 | 2.75 | 2.78 | 2.78 | 0.01 | 0.01 | 0.00 | 0.00 | 0.00 | 0.00 | 0.00 | 0.00 | 0.00 | 1.664 | 0.000 | 0.00 | 6.2 |
| 3.5 | 2.79 | 2.83 | 2.83 | 0.01 | 0.01 | -0.01 | 0.00 | 0.00 | 0.00 | 0.00 | 0.00 | 0.00 | 1.678 | 0.000 | 0.00 | 6.4 |
| 4.0 | 2.85 | 2.88 | 2.88 | 0.01 | 0.01 | -0.01 | 0.00 | 0.00 | 0.00 | 0.00 | 0.00 | 0.00 | 1.695 | 0.000 | 0.00 | 6.6 |
| 4.5 | 2.92 | 2.96 | 2.96 | 0.01 | 0.01 | -0.01 | 0.00 | 0.00 | 0.00 | 0.00 | 0.00 | 0.00 | 1.716 | 0.000 | 0.00 | 6.9 |
| 5.0 | 3.01 | 3.05 | 3.05 | 0.01 | 0.01 | -0.01 | 0.00 | 0.00 | 0.00 | 0.00 | 0.00 | 0.00 | 1.743 | 0.000 | 0.00 | 7.3 |
| 5.5 | 3.14 | 3.18 | 3.18 | 0.01 | 0.02 | -0.01 | 0.00 | 0.00 | 0.00 | 0.00 | 0.00 | 0.00 | 1.779 | 0.000 | 0.00 | 7.9 |
| 5.6 | 3.17 | 3.21 | 3.21 | 0.01 | 0.02 | -0.01 | 0.00 | 0.00 | 0.00 | 0.00 | 0.00 | 0.00 | 1.788 | 0.000 | 0.00 | 8.0 |
| 5.7 | 3.20 | 3.25 | 3.24 | 0.01 | 0.02 | -0.01 | 0.00 | 0.00 | 0.00 | 0.00 | 0.00 | 0.00 | 1.797 | 0.000 | 0.00 | 8.1 |
| 5.8 | 3.23 | 3.28 | 3.28 | 0.01 | 0.02 | -0.01 | 0.00 | 0.00 | 0.00 | 0.00 | 0.00 | 0.00 | 1.807 | 0.000 | 0.00 | 8.3 |
| 5.9 | 3.27 | 3.32 | 3.32 | 0.01 | 0.03 | -0.02 | 0.00 | 0.00 | 0.00 | 0.00 | 0.00 | 0.00 | 1.818 | 0.000 | 0.00 | 8.4 |
| 6.0 | 3.31 | 3.36 | 3.36 | 0.01 | 0.03 | -0.02 | 0.00 | 0.00 | 0.00 | 0.00 | 0.00 | 0.00 | 1.830 | 0.000 | 0.00 | 8.6 |
| 6.1 | 3.36 | 3.41 | 3.41 | 0.01 | 0.03 | -0.02 | 0.00 | 0.00 | 0.00 | 0.00 | 0.00 | 0.00 | 1.843 | 0.000 | 0.00 | 8.8 |
| 6.2 | 3.41 | 3.47 | 3.47 | 0.01 | 0.03 | -0.02 | 0.00 | 0.00 | 0.00 | 0.00 | 0.00 | 0.00 | 1.857 | 0.000 | 0.00 | 9.0 |
| 6.3 | 3.47 | 3.53 | 3.53 | 0.01 | 0.04 | -0.02 | 0.00 | 0.00 | 0.00 | 0.00 | 0.00 | 0.00 | 1.874 | 0.000 | 0.00 | 9.2 |
| 6.4 | 3.54 | 3.60 | 3.61 | 0.01 | 0.05 | -0.03 | 0.00 | 0.00 | 0.00 | 0.00 | 0.00 | 0.00 | 1.893 | 0.000 | 0.00 | 9.5 |
| 6.5 | 3.63 | 3.69 | 3.70 | 0.01 | 0.06 | -0.03 | 0.00 | 0.00 | 0.00 | 0.00 | 0.00 | 0.00 | 1.917 | 0.000 | 0.00 | 9.9 |
| 6.6 | 3.72 | 3.79 | 3.77 | 0.02 | 0.05 | -0.03 | 0.02 | 0.02 | 0.07 | 0.00 | 0.03 | -0.02 | 1.939 | 0.010 | 0.66 | 10.2 |
| 6.7 | 3.87 | 3.93 | 3.97 | 0.02 | 0.09 | -0.04 | 0.02 | 0.02 | 0.03 | 0.00 | 0.00 | -0.01 | 1.980 | 0.005 | 0.36 | 10.8 |
| 6.8 | 3.99 | 4.07 | 4.06 | 0.05 | 0.09 | 0.01 | 0.06 | 0.07 | 0.11 | 0.00 | 0.01 | -0.03 | 2.010 | 0.020 | 1.35 | 11.3 |
| 6.9 | 4.28 | 4.36 | 4.21 | 0.08 | 0.16 | 0.01 | 0.15 | 0.25 | 0.24 | 0.06 | 0.07 | 0.02 | 2.070 | 0.052 | 3.65 | 12.2 |
| 7.0 | 4.12 | 4.11 | 4.33 | 0.01 | -0.16 | -0.06 | 0.49 | 0.57 | 0.47 | 0.04 | 0.28 | 0.00 | 2.050 | 0.125 | 8.86 | 12.0 |
| 7.1 | 4.70 | 4.63 | 4.85 | -0.09 | -0.08 | 0.22 | 0.58 | 0.47 | 0.95 | -0.04 | 0.07 | -0.03 | 2.180 | 0.153 | 11.01 | 14.0 |
| 7.2 | 4.61 | 4.76 | 4.28 | -0.03 | 0.00 | -0.24 | 0.55 | 0.65 | 0.83 | 0.07 | 0.08 | -0.07 | 2.139 | 0.158 | 11.55 | 13.4 |
| 7.3 | 4.57 | 4.54 | 4.35 | -0.21 | -0.23 | -0.47 | 1.35 | 1.14 | 1.47 | 0.09 | 0.26 | 0.03 | 2.140 | 0.308 | 22.78 | 14.1 |
| 7.4 | 4.42 | 4.80 | 4.10 | -0.28 | -0.16 | -0.21 | 1.96 | 2.20 | 1.72 | -0.10 | 0.03 | -0.31 | 2.156 | 0.454 | 34.07 | 15.1 |
| 7.5 | 3.59 | 3.71 | 3.82 | -0.03 | -0.20 | 0.20 | 2.21 | 1.94 | 1.77 | -0.29 | 0.03 | -0.32 | 1.988 | 0.496 | 37.73 | 13.4 |
| 7.6 | 3.63 | 3.66 | 3.54 | -0.13 | 0.22 | 0.11 | 2.12 | 1.80 | 1.82 | -0.04 | -0.19 | -0.12 | 1.962 | 0.488 | 37.57 | 13.0 |
| 7.7 | 3.25 | 3.82 | 3.38 | 0.06 | 0.06 | -0.04 | 1.70 | 1.43 | 1.81 | -0.24 | -0.02 | 0.08 | 1.915 | 0.430 | 33.55 | 11.8 |
| 7.8 | 2.64 | 3.15 | 2.73 | 0.21 | 0.03 | 0.06 | 1.68 | 1.83 | 1.27 | -0.18 | 0.35 | -0.13 | 1.745 | 0.457 | 36.09 | 10.0 |
| 7.9 | 2.63 | 2.77 | 2.91 | 0.26 | -0.14 | 0.21 | 1.03 | 1.74 | 0.98 | -0.37 | 0.15 | -0.25 | 1.705 | 0.367 | 29.36 | 8.9 |
| 8.0 | 2.91 | 3.09 | 3.05 | 0.13 | -0.10 | 0.10 | 0.63 | 1.00 | 0.56 | -0.05 | -0.01 | 0.00 | 1.749 | 0.209 | 16.94 | 8.0 |
| 8.1 | 3.15 | 2.74 | 3.29 | 0.11 | -0.02 | 0.04 | 0.58 | 0.89 | 0.64 | 0.08 | 0.04 | -0.07 | 1.760 | 0.199 | 16.38 | 8.1 |
| 8.2 | 3.30 | 3.00 | 3.64 | 0.08 | -0.05 | 0.02 | 0.53 | 0.68 | 0.48 | 0.08 | -0.01 | -0.15 | 1.827 | 0.155 | 12.87 | 8.8 |
| 8.3 | 3.53 | 3.14 | 3.61 | 0.08 | -0.02 | 0.13 | 0.51 | 0.46 | 0.65 | 0.05 | 0.01 | -0.03 | 1.857 | 0.145 | 12.23 | 9.2 |
| 8.4 | 3.75 | 3.41 | 3.94 | 0.11 | 0.14 | 0.23 | 0.65 | 0.63 | 0.80 | 0.05 | -0.06 | -0.10 | 1.932 | 0.180 | 15.30 | 10.4 |
| 8.5 | 3.87 | 3.74 | 4.16 | 0.05 | 0.06 | 0.21 | 0.58 | 0.56 | 0.77 | 0.15 | 0.11 | 0.06 | 1.987 | 0.161 | 13.88 | 11.2 |
| 8.6 | 4.12 | 3.96 | 4.18 | -0.02 | -0.02 | 0.08 | 0.86 | 0.80 | 1.29 | 0.05 | 0.24 | 0.17 | 2.035 | 0.241 | 21.05 | 12.2 |
| 8.7 | 4.22 | 4.05 | 4.20 | 0.06 | -0.09 | -0.02 | 1.17 | 0.93 | 1.20 | 0.03 | 0.22 | 0.15 | 2.056 | 0.268 | 23.60 | 12.7 |
| 8.8 | 4.15 | 4.19 | 4.27 | -0.05 | -0.29 | 0.03 | 1.23 | 1.05 | 1.36 | 0.11 | 0.12 | -0.06 | 2.072 | 0.292 | 26.08 | 13.0 |
| 8.9 | 4.19 | 4.15 | 4.16 | -0.09 | -0.24 | 0.16 | 1.31 | 1.34 | 1.55 | 0.08 | 0.03 | -0.08 | 2.069 | 0.337 | 30.44 | 13.2 |
| 9.0 | 4.41 | 4.23 | 4.13 | -0.04 | -0.30 | 0.23 | 1.50 | 1.39 | 1.63 | -0.03 | 0.07 | 0.13 | 2.094 | 0.360 | 32.84 | 13.7 |
| 9.1 | 4.33 | 4.22 | 4.32 | -0.05 | -0.33 | 0.04 | 1.90 | 1.53 | 1.77 | 0.03 | -0.18 | 0.02 | 2.111 | 0.411 | 37.87 | 14.2 |
| 9.2 | 4.15 | 4.22 | 4.13 | 0.02 | -0.14 | -0.10 | 2.41 | 1.70 | 2.33 | -0.22 | -0.44 | 0.31 | 2.104 | 0.510 | 47.55 | 15.0 |
| 9.3 | 4.05 | 4.19 | 4.15 | 0.00 | -0.03 | -0.26 | 2.21 | 1.90 | 2.52 | -0.06 | -0.54 | 0.12 | 2.099 | 0.527 | 49.65 | 15.1 |
| 9.4 | 3.81 | 4.06 | 3.47 | 0.09 | 0.14 | -0.09 | 2.11 | 2.02 | 1.95 | -0.03 | -0.09 | -0.04 | 2.009 | 0.505 | 48.12 | 13.7 |
| 9.5 | 3.93 | 4.11 | 3.94 | -0.01 | 0.09 | -0.01 | 2.07 | 2.22 | 2.21 | 0.04 | -0.12 | -0.15 | 2.066 | 0.524 | 50.50 | 14.6 |
| 9.6 | 3.97 | 4.00 | 3.59 | 0.03 | 0.05 | 0.05 | 2.43 | 2.18 | 2.29 | 0.05 | -0.10 | 0.10 | 2.042 | 0.563 | 54.77 | 14.7 |
| 9.7 | 3.89 | 4.06 | 3.54 | -0.05 | 0.22 | -0.10 | 2.72 | 2.39 | 2.40 | 0.04 | -0.11 | -0.03 | 2.050 | 0.611 | 60.02 | 15.3 |
| 9.8 | 3.60 | 4.09 | 3.46 | -0.07 | 0.20 | -0.01 | 2.74 | 2.68 | 2.41 | -0.03 | 0.13 | -0.14 | 2.033 | 0.642 | 63.81 | 15.4 |
| 9.9 | 3.25 | 3.78 | 3.45 | -0.07 | 0.02 | 0.06 | 2.65 | 2.83 | 2.18 | -0.13 | 0.12 | -0.01 | 1.978 | 0.646 | 64.78 | 14.8 |
| 10.0 | 3.38 | 3.43 | 3.47 | 0.04 | 0.09 | -0.02 | 2.66 | 2.59 | 2.24 | -0.07 | 0.07 | 0.00 | 1.958 | 0.637 | 64.61 | 14.5 |
| 10.1 | 3.13 | 3.20 | 3.38 | 0.08 | -0.04 | 0.00 | 2.70 | 2.75 | 2.45 | -0.11 | 0.12 | 0.01 | 1.925 | 0.684 | 70.06 | 14.7 |
| 10.2 | 3.04 | 3.55 | 3.52 | 0.04 | 0.08 | 0.13 | 2.89 | 2.66 | 2.51 | -0.21 | -0.06 | 0.00 | 1.959 | 0.685 | 70.77 | 15.1 |
| 10.3 | 2.73 | 3.44 | 3.40 | 0.05 | 0.02 | -0.04 | 2.70 | 2.71 | 2.60 | -0.18 | 0.16 | 0.01 | 1.916 | 0.696 | 72.68 | 14.8 |
| 10.4 | 2.87 | 3.51 | 3.47 | 0.28 | -0.05 | 0.03 | 2.74 | 2.80 | 2.61 | -0.16 | 0.11 | -0.02 | 1.942 | 0.700 | 73.76 | 15.2 |
| 10.5 | 2.78 | 3.41 | 3.33 | 0.31 | -0.16 | 0.09 | 2.63 | 3.06 | 2.85 | 0.08 | 0.10 | -0.11 | 1.929 | 0.737 | 78.43 | 15.4 |
| 10.6 | 2.83 | 3.19 | 3.19 | 0.24 | -0.27 | 0.06 | 2.63 | 3.30 | 3.11 | 0.09 | -0.05 | -0.03 | 1.920 | 0.785 | 84.33 | 16.0 |
| 10.7 | 2.80 | 2.94 | 3.03 | 0.22 | 0.00 | 0.19 | 2.98 | 3.30 | 3.02 | 0.21 | -0.09 | -0.01 | 1.895 | 0.817 | 88.64 | 16.2 |
| 10.8 | 2.75 | 2.82 | 3.01 | 0.19 | -0.04 | 0.14 | 2.90 | 3.70 | 3.06 | 0.38 | -0.02 | 0.01 | 1.893 | 0.851 | 93.12 | 16.7 |
| 10.9 | 2.64 | 2.38 | 2.77 | -0.05 | -0.01 | 0.04 | 2.87 | 3.17 | 3.02 | 0.31 | -0.02 | 0.17 | 1.814 | 0.832 | 91.95 | 15.8 |
| 11.0 | 2.39 | 2.44 | 2.67 | -0.14 | 0.10 | 0.04 | 2.95 | 3.18 | 3.08 | 0.26 | 0.06 | 0.12 | 1.797 | 0.854 | 95.25 | 16.0 |
| 11.1 | 2.16 | 2.25 | 2.52 | -0.15 | 0.02 | -0.02 | 2.81 | 3.33 | 3.24 | 0.23 | 0.12 | -0.03 | 1.761 | 0.888 | 99.93 | 16.3 |
| 11.2 | 2.11 | 2.20 | 2.37 | -0.14 | -0.14 | 0.02 | 2.72 | 3.11 | 2.82 | 0.12 | -0.03 | 0.06 | 1.713 | 0.841 | 95.50 | 15.1 |
| 11.3 | 2.09 | 2.20 | 2.57 | -0.27 | -0.02 | 0.08 | 2.67 | 3.06 | 2.81 | 0.04 | 0.00 | 0.10 | 1.723 | 0.826 | 94.60 | 14.9 |
| 11.4 | 1.94 | 1.93 | 2.58 | -0.24 | -0.14 | 0.19 | 2.65 | 3.29 | 3.10 | -0.03 | 0.04 | 0.09 | 1.710 | 0.880 | 101.72 | 15.8 |
| 11.5 | 1.91 | 1.78 | 2.24 | -0.10 | -0.08 | 0.02 | 2.41 | 2.98 | 3.10 | -0.03 | -0.07 | 0.30 | 1.648 | 0.858 | 100.06 | 14.9 |
| 11.6 | 2.06 | 1.83 | 1.89 | -0.11 | 0.04 | -0.17 | 2.41 | 2.99 | 3.13 | -0.01 | -0.03 | 0.16 | 1.637 | 0.869 | 102.14 | 15.1 |
| 11.7 | 2.21 | 1.86 | 1.94 | -0.13 | -0.03 | -0.15 | 2.48 | 2.90 | 2.82 | -0.02 | 0.02 | -0.07 | 1.641 | 0.832 | 98.65 | 14.5 |
| 11.8 | 2.08 | 1.54 | 1.93 | -0.09 | -0.07 | -0.06 | 2.54 | 2.75 | 2.76 | -0.03 | 0.03 | -0.09 | 1.598 | 0.839 | 100.35 | 14.3 |
| 11.9 | 1.98 | 1.51 | 1.91 | -0.04 | -0.02 | -0.02 | 2.67 | 2.72 | 2.92 | -0.08 | 0.02 | 0.06 | 1.597 | 0.866 | 104.48 | 14.8 |
| 12.0 | 1.93 | 1.77 | 1.92 | -0.08 | -0.07 | -0.09 | 2.50 | 2.51 | 2.70 | -0.04 | 0.02 | 0.03 | 1.589 | 0.809 | 98.37 | 13.6 |
| 12.1 | 1.88 | 1.69 | 2.02 | 0.00 | -0.12 | -0.11 | 2.52 | 2.49 | 2.69 | -0.12 | -0.01 | 0.01 | 1.586 | 0.809 | 99.19 | 13.6 |
| 12.2 | 1.88 | 1.62 | 1.90 | 0.08 | -0.13 | -0.12 | 2.67 | 2.53 | 2.91 | -0.07 | -0.10 | -0.08 | 1.588 | 0.852 | 105.35 | 14.4 |
| 12.3 | 1.83 | 1.70 | 1.92 | 0.06 | -0.04 | 0.07 | 2.30 | 2.31 | 2.68 | -0.04 | -0.18 | -0.04 | 1.557 | 0.781 | 97.35 | 12.9 |
| 12.4 | 1.78 | 1.69 | 1.81 | 0.02 | -0.03 | 0.06 | 2.44 | 2.53 | 2.92 | -0.08 | -0.11 | -0.02 | 1.570 | 0.838 | 105.34 | 14.0 |
| 12.5 | 1.95 | 1.67 | 1.71 | -0.07 | -0.04 | 0.06 | 2.33 | 2.46 | 2.72 | -0.06 | -0.10 | 0.01 | 1.558 | 0.804 | 101.84 | 13.3 |
| 12.6 | 1.92 | 1.61 | 1.75 | 0.07 | 0.00 | 0.08 | 2.46 | 2.46 | 2.66 | -0.09 | -0.07 | 0.07 | 1.555 | 0.812 | 103.74 | 13.5 |
| 12.7 | 1.92 | 1.80 | 1.66 | 0.06 | 0.09 | 0.09 | 2.55 | 2.47 | 2.70 | -0.09 | -0.16 | 0.04 | 1.570 | 0.820 | 105.55 | 13.7 |
| 12.8 | 1.75 | 1.56 | 1.68 | 0.10 | 0.04 | 0.05 | 2.54 | 2.33 | 2.66 | -0.06 | -0.08 | 0.11 | 1.529 | 0.821 | 106.49 | 13.5 |
| 12.9 | 1.60 | 1.49 | 1.62 | 0.15 | 0.08 | 0.07 | 2.61 | 2.49 | 2.65 | 0.03 | -0.16 | 0.04 | 1.515 | 0.852 | 111.44 | 14.1 |
| 13.0 | 1.81 | 1.64 | 1.67 | 0.07 | 0.06 | 0.00 | 2.67 | 2.51 | 2.85 | 0.14 | 0.08 | 0.16 | 1.561 | 0.856 | 112.85 | 14.4 |
| 13.1 | 1.59 | 1.71 | 1.50 | 0.08 | 0.02 | -0.04 | 2.55 | 2.46 | 2.67 | 0.05 | -0.03 | 0.16 | 1.520 | 0.842 | 111.78 | 13.9 |
| 13.2 | 1.67 | 1.54 | 1.53 | 0.02 | 0.13 | -0.08 | 2.56 | 2.69 | 2.77 | 0.07 | -0.05 | 0.09 | 1.531 | 0.873 | 116.85 | 14.6 |
| 13.3 | 1.27 | 1.49 | 1.26 | 0.12 | 0.10 | -0.12 | 2.67 | 2.43 | 2.62 | -0.03 | -0.03 | 0.07 | 1.456 | 0.884 | 119.19 | 14.6 |
| 13.4 | 1.41 | 1.46 | 1.33 | 0.11 | 0.07 | -0.04 | 2.45 | 2.52 | 2.71 | 0.05 | -0.08 | 0.05 | 1.469 | 0.871 | 118.27 | 14.3 |
| 13.5 | 1.34 | 1.38 | 1.50 | 0.07 | 0.06 | -0.10 | 2.46 | 2.65 | 2.79 | 0.13 | 0.02 | -0.04 | 1.482 | 0.889 | 121.68 | 14.7 |
| 13.6 | 1.38 | 1.17 | 1.11 | 0.03 | 0.19 | 0.09 | 2.41 | 2.79 | 3.14 | 0.12 | 0.02 | 0.00 | 1.458 | 0.953 | 131.34 | 16.1 |
| 13.7 | 1.20 | 0.89 | 0.77 | -0.05 | 0.07 | -0.04 | 2.47 | 2.55 | 2.71 | 0.16 | 0.14 | 0.03 | 1.360 | 0.947 | 131.52 | 15.9 |
| 13.8 | 1.12 | 0.99 | 0.95 | -0.12 | 0.02 | -0.05 | 2.45 | 2.35 | 2.46 | 0.10 | 0.05 | 0.03 | 1.350 | 0.897 | 125.42 | 14.7 |
| 13.9 | 1.14 | 0.95 | 0.83 | -0.11 | 0.05 | -0.13 | 2.35 | 2.32 | 2.52 | 0.03 | 0.05 | 0.00 | 1.334 | 0.898 | 126.45 | 14.7 |
| 14.0 | 1.04 | 0.95 | 0.83 | -0.03 | -0.03 | -0.06 | 2.32 | 2.19 | 2.41 | -0.04 | 0.07 | -0.01 | 1.310 | 0.880 | 124.81 | 14.2 |
| 14.1 | 1.00 | 0.92 | 0.75 | 0.04 | 0.01 | -0.03 | 2.31 | 2.19 | 2.41 | 0.09 | 0.05 | -0.08 | 1.296 | 0.889 | 126.99 | 14.5 |
| 14.2 | 1.12 | 0.94 | 0.75 | -0.04 | 0.05 | 0.00 | 2.39 | 2.08 | 2.30 | 0.05 | -0.01 | -0.04 | 1.300 | 0.868 | 124.93 | 14.0 |
| 14.3 | 0.92 | 0.92 | 0.80 | -0.04 | 0.01 | -0.01 | 2.08 | 2.08 | 2.09 | -0.03 | 0.08 | -0.01 | 1.253 | 0.830 | 120.35 | 13.1 |
| 14.4 | 0.96 | 0.96 | 0.73 | 0.00 | -0.03 | 0.03 | 2.09 | 2.11 | 2.20 | 0.04 | 0.04 | -0.05 | 1.264 | 0.844 | 123.13 | 13.4 |
| 14.5 | 1.02 | 1.09 | 0.98 | -0.03 | 0.03 | 0.02 | 2.01 | 1.99 | 2.12 | 0.04 | 0.07 | 0.03 | 1.287 | 0.793 | 116.47 | 12.1 |
| 14.6 | 1.10 | 1.10 | 0.84 | 0.09 | 0.04 | -0.03 | 1.86 | 1.91 | 2.05 | 0.05 | 0.09 | 0.06 | 1.264 | 0.766 | 113.42 | 11.5 |
| 14.7 | 1.11 | 1.09 | 0.88 | -0.04 | -0.05 | -0.10 | 2.06 | 2.03 | 2.03 | 0.12 | 0.10 | 0.00 | 1.287 | 0.793 | 118.15 | 12.2 |
| 14.8 | 1.00 | 1.06 | 0.85 | -0.06 | -0.02 | -0.07 | 1.95 | 1.96 | 2.00 | 0.17 | 0.04 | -0.02 | 1.258 | 0.783 | 117.42 | 11.9 |
| 14.9 | 1.12 | 0.99 | 0.90 | -0.14 | -0.08 | -0.05 | 1.91 | 2.09 | 1.92 | 0.01 | -0.02 | -0.09 | 1.269 | 0.778 | 117.46 | 11.8 |
| 15.0 | 1.22 | 1.02 | 1.02 | -0.05 | -0.04 | 0.02 | 1.94 | 1.84 | 1.97 | -0.03 | -0.04 | -0.06 | 1.282 | 0.748 | 113.65 | 11.1 |
| 15.1 | 1.11 | 1.08 | 1.03 | -0.06 | -0.09 | -0.02 | 1.93 | 1.83 | 1.89 | 0.01 | -0.01 | -0.11 | 1.272 | 0.740 | 113.27 | 10.9 |
| 15.2 | 1.08 | 1.04 | 1.05 | -0.02 | -0.04 | 0.09 | 1.99 | 1.80 | 1.94 | 0.04 | -0.05 | -0.05 | 1.273 | 0.751 | 115.69 | 11.1 |
| 15.3 | 1.06 | 1.16 | 1.02 | -0.05 | 0.01 | 0.03 | 1.93 | 1.86 | 1.91 | -0.08 | -0.03 | 0.05 | 1.277 | 0.744 | 115.42 | 11.0 |
| 15.4 | 1.01 | 1.18 | 0.96 | -0.02 | -0.01 | 0.00 | 1.93 | 1.88 | 1.95 | 0.01 | -0.03 | -0.13 | 1.272 | 0.754 | 117.69 | 11.2 |
| 15.5 | 1.04 | 1.14 | 0.89 | -0.01 | -0.01 | 0.06 | 1.87 | 1.98 | 2.08 | -0.01 | -0.07 | 0.01 | 1.275 | 0.775 | 121.81 | 11.7 |
| 15.6 | 1.07 | 1.12 | 0.75 | -0.06 | -0.03 | 0.03 | 1.86 | 2.00 | 2.12 | -0.03 | -0.05 | 0.04 | 1.264 | 0.787 | 124.41 | 12.1 |
| 15.7 | 0.99 | 0.93 | 0.69 | -0.01 | 0.04 | 0.00 | 2.04 | 2.06 | 1.99 | -0.03 | 0.00 | 0.02 | 1.240 | 0.819 | 130.31 | 12.9 |
| 15.8 | 1.00 | 0.93 | 0.83 | -0.01 | -0.04 | 0.03 | 1.90 | 1.80 | 1.83 | 0.02 | -0.03 | 0.02 | 1.220 | 0.754 | 120.75 | 11.2 |
| 15.9 | 0.92 | 0.97 | 0.79 | -0.06 | -0.05 | 0.12 | 2.02 | 1.87 | 2.00 | -0.11 | 0.07 | 0.02 | 1.235 | 0.796 | 128.26 | 12.3 |
| 16.0 | 0.92 | 1.00 | 0.71 | 0.06 | -0.01 | 0.06 | 1.98 | 1.81 | 1.96 | -0.02 | -0.05 | 0.01 | 1.221 | 0.785 | 127.36 | 12.1 |
| 16.1 | 0.84 | 1.03 | 0.65 | 0.04 | 0.02 | -0.04 | 1.83 | 1.87 | 1.78 | -0.06 | -0.09 | 0.05 | 1.194 | 0.764 | 124.69 | 11.6 |
| 16.2 | 0.82 | 0.99 | 0.65 | 0.02 | 0.08 | 0.00 | 1.80 | 1.90 | 1.67 | 0.04 | -0.05 | -0.01 | 1.181 | 0.757 | 124.36 | 11.5 |
| 16.3 | 0.90 | 1.01 | 0.68 | 0.06 | 0.04 | -0.03 | 1.64 | 1.90 | 1.58 | -0.08 | 0.02 | 0.04 | 1.179 | 0.724 | 119.61 | 10.6 |
| 16.4 | 0.99 | 0.95 | 0.80 | 0.12 | 0.09 | -0.01 | 1.76 | 1.88 | 1.55 | 0.05 | 0.00 | -0.03 | 1.198 | 0.722 | 120.04 | 10.5 |
| 16.5 | 0.86 | 0.84 | 0.88 | 0.02 | 0.04 | 0.02 | 1.67 | 1.85 | 1.52 | 0.04 | -0.02 | -0.04 | 1.172 | 0.717 | 119.98 | 10.4 |
| 17.0 | 1.06 | 0.95 | 0.96 | 0.03 | 0.04 | -0.04 | 1.62 | 1.79 | 1.62 | 0.03 | 0.00 | 0.04 | 1.211 | 0.691 | 119.07 | 9.7 |
| 17.5 | 1.02 | 0.97 | 0.93 | -0.01 | -0.03 | 0.05 | 1.69 | 1.72 | 1.60 | 0.06 | 0.02 | 0.04 | 1.205 | 0.693 | 122.97 | 9.8 |
| 18.0 | 0.95 | 0.79 | 0.95 | -0.02 | 0.08 | 0.02 | 1.79 | 1.77 | 1.66 | 0.08 | 0.05 | 0.02 | 1.195 | 0.728 | 132.85 | 10.6 |
| 18.5 | 0.87 | 0.75 | 0.79 | 0.00 | 0.01 | -0.03 | 1.78 | 1.69 | 1.72 | 0.07 | 0.09 | 0.03 | 1.163 | 0.743 | 139.31 | 11.1 |
| 19.0 | 0.71 | 0.80 | 0.66 | -0.03 | 0.02 | -0.05 | 1.68 | 1.78 | 1.70 | -0.01 | 0.03 | 0.00 | 1.138 | 0.755 | 145.46 | 11.5 |
| 19.5 | 0.78 | 0.62 | 0.72 | -0.07 | -0.11 | -0.08 | 1.81 | 1.83 | 1.70 | -0.05 | 0.00 | -0.04 | 1.145 | 0.778 | 153.77 | 12.1 |
| 20.0 | 0.46 | 0.39 | 0.41 | 0.02 | -0.01 | -0.01 | 1.69 | 1.59 | 1.86 | -0.03 | -0.01 | -0.01 | 1.044 | 0.820 | 166.18 | 13.9 |
| 20.5 | 0.31 | 0.27 | 0.38 | -0.05 | -0.02 | -0.04 | 1.61 | 1.50 | 1.65 | -0.04 | -0.04 | -0.05 | 0.984 | 0.807 | 167.69 | 14.3 |
| 21.0 | 0.18 | 0.23 | 0.19 | 0.00 | -0.05 | 0.03 | 1.47 | 1.38 | 1.58 | -0.03 | 0.00 | -0.04 | 0.918 | 0.803 | 170.95 | 15.1 |
| 21.5 | 0.19 | 0.22 | 0.07 | -0.02 | 0.03 | 0.04 | 1.24 | 1.26 | 1.30 | 0.00 | 0.02 | 0.01 | 0.848 | 0.748 | 162.94 | 14.7 |
| 22.0 | 0.23 | 0.24 | 0.21 | -0.01 | -0.01 | 0.04 | 1.15 | 1.10 | 1.21 | 0.02 | 0.01 | -0.01 | 0.837 | 0.689 | 153.74 | 13.0 |
| 22.5 | 0.19 | 0.22 | 0.17 | -0.04 | -0.04 | 0.00 | 1.08 | 1.06 | 1.08 | 0.00 | -0.01 | -0.01 | 0.801 | 0.669 | 152.66 | 13.2 |
| 23.0 | 0.14 | 0.27 | 0.16 | -0.03 | -0.01 | 0.02 | 1.00 | 0.99 | 1.01 | -0.03 | -0.04 | 0.02 | 0.778 | 0.645 | 150.29 | 13.1 |
| 23.5 | 0.23 | 0.32 | 0.17 | -0.01 | 0.00 | -0.01 | 0.89 | 0.94 | 0.91 | 0.01 | -0.03 | 0.00 | 0.769 | 0.593 | 141.21 | 11.7 |
| 24.0 | 0.27 | 0.31 | 0.21 | 0.01 | 0.02 | -0.01 | 0.83 | 0.90 | 0.82 | -0.01 | -0.02 | 0.00 | 0.758 | 0.561 | 136.39 | 11.0 |
| 24.5 | 0.32 | 0.29 | 0.25 | 0.00 | 0.00 | 0.00 | 0.78 | 0.82 | 0.79 | -0.01 | 0.03 | 0.01 | 0.751 | 0.528 | 131.06 | 10.2 |
| 25.0 | 0.34 | 0.32 | 0.31 | -0.02 | -0.01 | 0.02 | 0.77 | 0.73 | 0.73 | 0.01 | 0.00 | 0.01 | 0.753 | 0.494 | 125.10 | 9.2 |

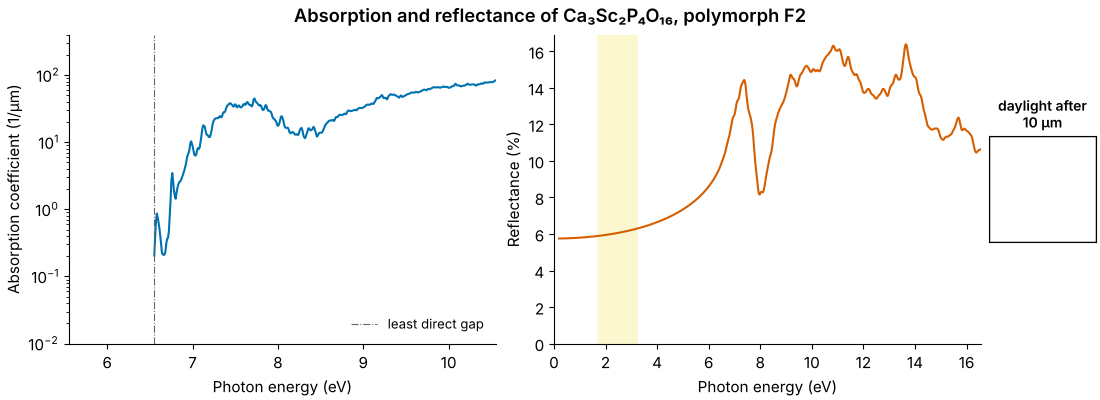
The absorption coefficient of the mean permittivity (left), and the reflectance face on as a mean over polarisations, smoothed by 0.05 eV (middle), moved up by 1.50 eV to HSE06's gap. Yellow marks the visible range. The square is the colour of daylight after 10 µm of the crystal, with no loss to reflection.

Daylight that has passed 10 µm of the crystal has the CIELAB coordinates L* 100, a* 0, b* 0, which is colourless. With no shift it has L* 100, a* 0, b* 0, which is colourless. Daylight and the eye are the CIE's standards, D65 and the observer of 1931.

These are the most prominent peaks of the mean ε₂ between bands below 17 eV, after smoothing by 0.1 eV. The shares are those of the transitions within 0.25 eV of each, by the shells on which they start and end.

| Energy (eV) | ε₂ | Largest shares |
| --- | --- | --- |
| 7.56 | 1.82 | O p → Sc d 86% |
| 10.88 | 3.10 | O p → Ca d 51%, O p → Sc d 25% and O p → O p 9% |

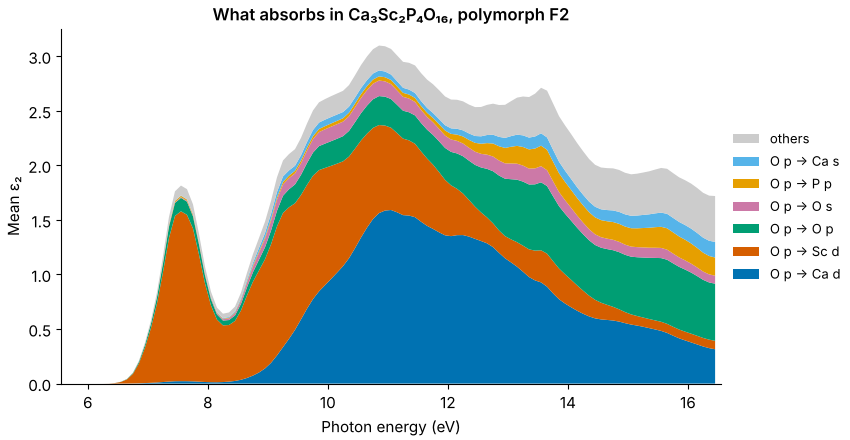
The mean ε₂, moved up by 1.50 eV to HSE06's gap, smoothed by 0.1 eV and split by the shells on which its transitions start and end. The shares are those at the coarser mesh's points, by the states' weights in the atoms' spheres.

#### Energy loss and films

A fast electron loses energy in proportion to −Im(1/ε), which peaks at a plasmon, where ε₁ passes through zero. A peak at which ε₁ stays far from zero comes from transitions between bands, and the main plasmon can lie above the range shown. Local fields, which are left out, move such peaks, and transitions above 30 eV count here only by their static part. The curve is highest near the end of its range, and isn't reliable there, since local fields can damp such a rise strongly and the calculated bands are running out.

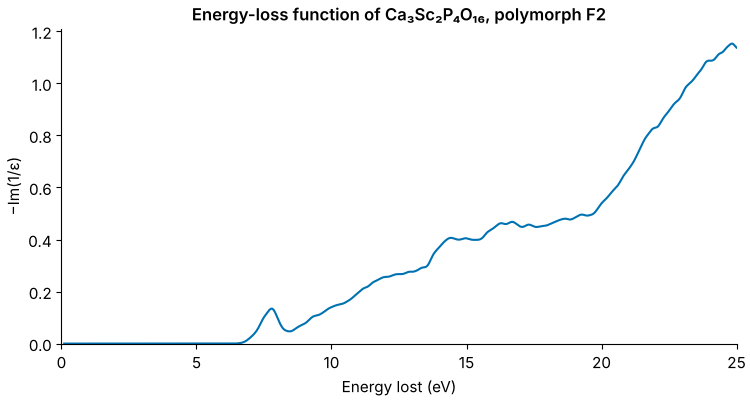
The loss function of the mean permittivity, as fast electrons would see it at small angles, moved up by 1.50 eV to HSE06's gap, smoothed by 0.1 eV.

A free-standing film of thickness d passes the share |(1 − r²) e^(iδ) / (1 − r² e^(2iδ))|² of the light, with r = (√ε − 1)/(√ε + 1) and δ = 2π √ε d/λ. The table gives it in %, for the mean permittivity.

| Wavelength (nm) | 50 nm | 200 nm | 1000 nm |
| --- | --- | --- | --- |
| 193 | 99.9 | 98.0 | 74.1 |
| 248 | 81.9 | 90.4 | 98.9 |
| 355 | 77.5 | 96.8 | 77.8 |
| 405 | 79.2 | 81.4 | 89.3 |
| 486 | 82.5 | 81.5 | 91.8 |
| 589 | 86.2 | 96.6 | 80.1 |
| 656 | 88.2 | 100.0 | 100.0 |
| 1064 | 94.6 | 81.3 | 98.6 |
| 1550 | 97.3 | 80.3 | 97.2 |
| 2500 | 98.9 | 87.8 | 85.2 |

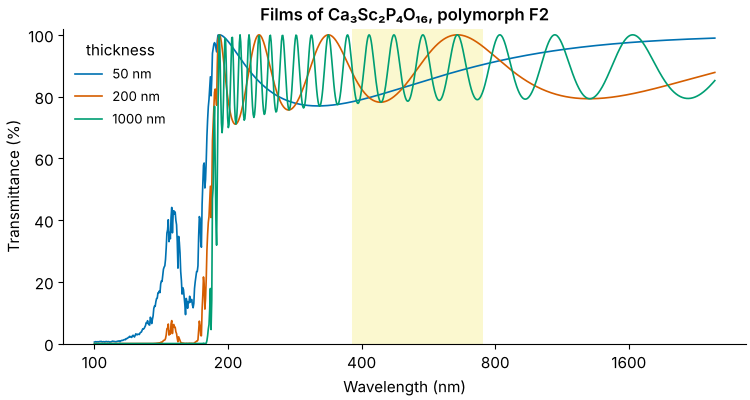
The transmittance of free-standing films of fine grains, with their interference fringes, moved up by 1.50 eV to HSE06's gap. Yellow marks the visible range.

#### Refractive index

Under the gap the principal indices are the roots of the tensor's eigenvalues, and the birefringence is the greatest less the least. The lattice's part, which lowers the index in the infrared, is left out.

| Wavelength (nm) | Least | Middle | Greatest | Mean | Birefringence |
| --- | --- | --- | --- | --- | --- |
| 193 | 1.879 | 1.902 | 1.913 | 1.898 | 0.034 |
| 248 | 1.733 | 1.747 | 1.750 | 1.743 | 0.017 |
| 355 | 1.669 | 1.681 | 1.683 | 1.677 | 0.014 |
| 405 | 1.657 | 1.669 | 1.670 | 1.666 | 0.013 |
| 486 | 1.646 | 1.658 | 1.659 | 1.654 | 0.013 |
| 589 | 1.639 | 1.650 | 1.651 | 1.646 | 0.012 |
| 656 | 1.636 | 1.647 | 1.648 | 1.643 | 0.012 |
| 1064 | 1.628 | 1.639 | 1.640 | 1.635 | 0.012 |
| 1550 | 1.625 | 1.636 | 1.637 | 1.633 | 0.012 |
| 2500 | 1.624 | 1.635 | 1.636 | 1.632 | 0.012 |
| 5000 | 1.623 | 1.634 | 1.635 | 1.631 | 0.012 |

The Abbe number is (n₅₈₉ − 1)/(n₄₈₆ − n₆₅₆) = 0.6465/0.01093 = 59. Infrared phonons and excitons, which are missing, would both lower it.

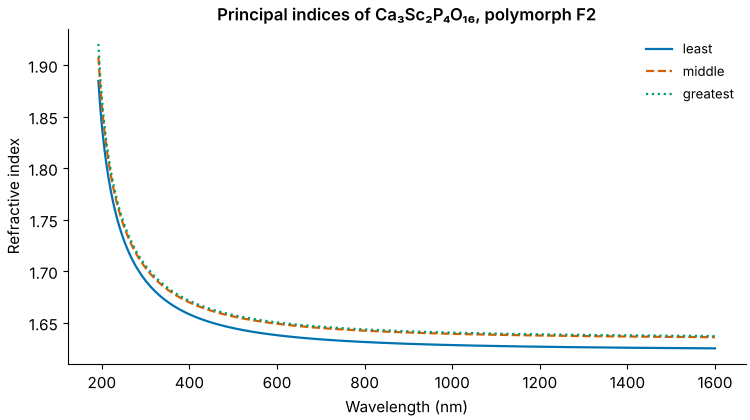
The three principal refractive indices where the crystal doesn't absorb by direct transitions, moved up by 1.50 eV to HSE06's gap. The lattice's part is left out.

Up to 4.91 eV the mean permittivity fits Sellmeier's form n² = 1.6793 + 0.9805 λ²/(λ² − 0.01710), with λ in µm, and misses by 2.2e-04 as a root mean square. From it come the group index, n − λ dn/dλ, and the dispersion of the group velocity, λ³/(2πc²) d²n/dλ². The lattice's part, which turns the dispersion negative in the infrared, is left out.

| Wavelength (nm) | Index | Group index | Dispersion (fs²/mm) |
| --- | --- | --- | --- |
| 355 | 1.677 | 1.784 | 238 |
| 405 | 1.666 | 1.742 | 188 |
| 486 | 1.654 | 1.704 | 141 |
| 589 | 1.646 | 1.679 | 108 |
| 656 | 1.643 | 1.669 | 94 |
| 1064 | 1.636 | 1.645 | 54 |
| 1550 | 1.633 | 1.637 | 36 |
| 2500 | 1.632 | 1.633 | 22 |

#### Excitons

The gap is indirect, so this is the exciton between the two band edges, and not the one that light makes directly. The band structure's run gave the edges' curvatures along x, y and z, as inverse masses in units of the free electron's: 0.147, 0.378, 0.031 for holes and 0.110, 0.026, 0.016 for electrons. Their means are 0.185 and 0.051, so the reduced mass is μ = 1/(0.185 + 0.051) = 4.237. With the electronic permittivity ε = 2.66, the hydrogen model binds an exciton by 13.606 eV × μ/ε² = 8150 meV, at a radius of 0.529 Å × ε/μ = 0.3 Å. That radius is under 8 Å, the least at which the model is trusted here, so the number only says that the exciton is tightly bound.

#### Error bars

Each value was found again from the coarser mesh's spectrum, and with the gap raised by its own error bar. Its error bar is the root of the sum of the two changes' squares. That covers the sampling of the Brillouin zone alone. The last column has each value with r²SCAN+rVV10's own gap, and so shows how much it hangs on the functional. Neither covers excitons, local fields or the lattice's motion.

|  | Finer mesh | Coarser mesh | Gap raised by its error bar | ± | With no shift |
| --- | --- | --- | --- | --- | --- |
| Mean electronic permittivity after the shift | 2.660 | 2.661 | 2.659 | 0.001 | 2.879 |
| Least principal permittivity | 2.635 | 2.636 | 2.635 | 0.001 | 2.849 |
| Greatest principal permittivity | 2.674 | 2.675 | 2.674 | 0.002 | 2.896 |
| Mean index at 589 nm | 1.6465 | 1.6469 | 1.6464 | 0.0004 | 1.7215 |
| Birefringence at 589 nm without local fields | 0.0125 | 0.0126 | 0.0125 | 0.0002 | 0.0147 |
| Abbe number | 59.1 | 59.1 | 59.1 | 0.0 | 40.1 |
| Energy at which absorption first reaches 1 per µm (eV) | 6.740 | 6.727 | 6.740 | 0.013 | 5.241 |
| Absorption 0.5 eV above the least direct gap (1/µm) | 7.47 | 8.28 | 7.50 | 0.81 | 5.71 |
| Absorption 1 eV above the least direct gap (1/µm) | 34.14 | 36.29 | 34.00 | 2.15 | 27.55 |
| Reflectance at 589 nm (%) | 5.97 | 5.97 | 5.97 | 0.01 | 7.03 |

The error bar of HSE06's gaps is the 0.0016 eV between its two meshes, and covers the mesh alone.

#### Limits

The least gap is 0.05 eV under the least direct one, and absorption between the two, which needs a phonon, is left out.

The shift rests on HSE06. Another hybrid can give another gap, which the error bars don't cover.

The exciton's radius is too small for the hydrogen model, so its binding is only a rough size.

Local fields differ between the axes, so they can change the birefringence by far more than its error bar here. A self-consistent response to a field includes them, and this spectrum doesn't.

HSE06's gap may not have fully settled, since a run with more cycles gives a slightly different one. The error bars don't cover that.



Further known sources of error: the limited number of empty bands; the electrons' incomplete convergence.

## Carrier masses of Ca3Sc2P4O16 (F2)

The bands are VASP's, in r²SCAN, with a Hubbard U where the polymorph has one.

The values are those of state F2-1, which stands for the polymorph.

### The bands

The cell, in Å, is the one relaxed in r²SCAN+rVV10, with 50 atoms. Tensors below are in its Cartesian frame, directions in square brackets are the nearest short multiples of its vectors, within 8°, and k-points are fractions of its reciprocal vectors.

```
    4.9558     0.0052    -0.0069
    0.3311     8.6589     0.0139
   -0.0021     1.1618    14.7673
```

The density was found in r²SCAN without spin–orbit coupling, in VASP, with plane waves to 500 eV on a 5×3×2 mesh. rVV10, which serves the forces, is left out.

VASP printed these iterations, with the energy, its change and the residuals:

```
       N       E                     dE             d eps       ncg     rms          rms(c)
DAV:   1    -0.548487870728E+03   -0.54849E+03   -0.12021E+01 11584   0.171E+01    0.421E+00
DAV:   2    -0.548295466447E+03    0.19240E+00   -0.11308E+00 12312   0.748E+00    0.257E+00
DAV:   3    -0.548281726298E+03    0.13740E-01   -0.30552E-01 12744   0.218E+00    0.191E+00
DAV:   4    -0.548286213843E+03   -0.44875E-02   -0.74233E-02 12360   0.137E+00    0.787E-01
DAV:   5    -0.548280187640E+03    0.60262E-02   -0.15354E-02 12200   0.686E-01    0.278E-01
DAV:   6    -0.548280509779E+03   -0.32214E-03   -0.73348E-03 12104   0.390E-01    0.112E-01
DAV:   7    -0.548280635059E+03   -0.12528E-03   -0.26337E-04  6248   0.115E-01    0.780E-02
DAV:   8    -0.548280555520E+03    0.79539E-04   -0.17648E-04  5672   0.958E-02    0.336E-02
DAV:   9    -0.548280522049E+03    0.33471E-04   -0.11292E-04  5568   0.956E-02    0.121E-02
DAV:  10    -0.548280517511E+03    0.45377E-05   -0.10184E-04  5568   0.818E-02    0.469E-03
DAV:  11    -0.548280517166E+03    0.34493E-06   -0.76064E-05  5568   0.807E-02
   1 F= -.54828052E+03 E0= -.54828052E+03  d E =-.251917E-45
```

Transport needs the bands' slopes within a few kT of each edge, which a uniform mesh smooths over where a valley is narrow. So the levels were found on an 8×6×4 mesh. No band bends sharply enough near an edge to need a finer spacing there. The mesh has 100 distinct k-points. 23 valence and 12 conduction bands come within 1.2 eV of the edges, and BoltzTraP2 fitted each by a Fourier series that reaches 109 Å in real space. The density, the levels and the fit took 5391 s on 16 CPUs (AMD EPYC).

These are the levels in eV that VASP returned at those k-points, beginning with the nearest to either edge. V1 is the highest valence level and C1 the lowest conduction level.

| k | V3 | V2 | V1 | C1 | C2 | C3 |
| --- | --- | --- | --- | --- | --- | --- |
| (0.5, 0, 0.5) | 2.7699 | 2.9801 | 2.9943 | 8.0557 | 8.2488 | 8.3275 |
| (0, 0, 0) | 2.9414 | 2.9750 | 3.0677 | 8.1236 | 8.2944 | 8.3171 |
| (0, 0, 0.25) | 2.9420 | 2.9747 | 3.0668 | 8.1228 | 8.2963 | 8.3181 |
| (0.5, 0, 0.25) | 2.7706 | 2.9822 | 2.9933 | 8.0567 | 8.2478 | 8.3276 |
| (0.5, 0.167, 0.5) | 2.7973 | 2.9810 | 2.9943 | 8.0572 | 8.2513 | 8.3268 |
| (0, 0, 0.5) | 2.9429 | 2.9745 | 3.0660 | 8.1222 | 8.2986 | 8.3192 |
| (0.5, 0, 0) | 2.7712 | 2.9848 | 2.9918 | 8.0575 | 8.2468 | 8.3276 |
| (0.5, 0.167, 0.25) | 2.7965 | 2.9835 | 2.9930 | 8.0581 | 8.2501 | 8.3265 |
| (0.5, 0.167, −0.25) | 2.7987 | 2.9808 | 2.9954 | 8.0583 | 8.2509 | 8.3270 |
| (0.5, 0.167, 0) | 2.7979 | 2.9832 | 2.9944 | 8.0592 | 8.2498 | 8.3267 |
| (0.5, 0.333, 0.5) | 2.8490 | 2.9768 | 2.9957 | 8.0596 | 8.2554 | 8.3285 |
| (0.5, 0.5, 0.5) | 2.8738 | 2.9724 | 2.9959 | 8.0607 | 8.2566 | 8.3312 |
| (0.5, 0.333, 0.25) | 2.8482 | 2.9775 | 2.9966 | 8.0608 | 8.2545 | 8.3278 |
| (0.5, 0.333, −0.25) | 2.8500 | 2.9757 | 2.9982 | 8.0610 | 8.2555 | 8.3283 |
| (0.5, 0.5, 0.25) | 2.8736 | 2.9722 | 2.9979 | 8.0621 | 8.2567 | 8.3295 |
| (0.5, 0.333, 0) | 2.8493 | 2.9765 | 2.9990 | 8.0622 | 8.2548 | 8.3274 |
| (0.5, 0.5, 0) | 2.8734 | 2.9722 | 2.9998 | 8.0636 | 8.2567 | 8.3279 |
| (0.375, 0.167, 0.5) | 2.7830 | 2.9602 | 2.9973 | 8.0695 | 8.2538 | 8.3377 |
| (0.375, 0.167, 0.25) | 2.7816 | 2.9619 | 2.9978 | 8.0705 | 8.2529 | 8.3382 |
| (0.125, 0, 0) | 2.9286 | 2.9432 | 3.0527 | 8.1206 | 8.2869 | 8.3155 |
| (0.375, 0.167, −0.25) | 2.7866 | 2.9591 | 2.9988 | 8.0717 | 8.2517 | 8.3380 |
| (0.125, 0, 0.25) | 2.9309 | 2.9457 | 3.0513 | 8.1188 | 8.2898 | 8.3175 |
| (0.375, 0, 0.5) | 2.8104 | 2.9815 | 2.9903 | 8.0725 | 8.2515 | 8.3247 |
| (0.125, 0, −0.25) | 2.9278 | 2.9404 | 3.0508 | 8.1204 | 8.2886 | 8.3154 |
| (0.375, 0, 0.25) | 2.8099 | 2.9828 | 2.9915 | 8.0727 | 8.2513 | 8.3251 |
| (0.375, 0.167, 0) | 2.7851 | 2.9607 | 2.9993 | 8.0727 | 8.2506 | 8.3385 |
| (0.375, 0.333, 0.5) | 2.8152 | 2.9490 | 3.0022 | 8.0730 | 8.2569 | 8.3380 |
| (0.125, 0, 0.5) | 2.9307 | 2.9430 | 3.0493 | 8.1187 | 8.2915 | 8.3175 |
| (0.375, 0, −0.25) | 2.8136 | 2.9774 | 2.9944 | 8.0742 | 8.2488 | 8.3245 |
| (0.375, 0, 0) | 2.8130 | 2.9787 | 2.9954 | 8.0744 | 8.2485 | 8.3250 |
| (0, 0.167, −0.25) | 2.9411 | 2.9693 | 3.0490 | 8.1273 | 8.2968 | 8.3044 |
| (0.375, 0.333, 0.25) | 2.8142 | 2.9507 | 3.0021 | 8.0746 | 8.2560 | 8.3379 |
| (0, 0.167, 0) | 2.9370 | 2.9712 | 3.0484 | 8.1282 | 8.2942 | 8.3040 |
| (0.375, 0.333, −0.25) | 2.8168 | 2.9489 | 3.0038 | 8.0752 | 8.2565 | 8.3369 |
| (0, 0.167, 0.5) | 2.9419 | 2.9686 | 3.0473 | 8.1265 | 8.2975 | 8.3060 |
| (0, 0.167, 0.25) | 2.9363 | 2.9708 | 3.0467 | 8.1273 | 8.2954 | 8.3051 |
| (0.375, 0.333, 0) | 2.8158 | 2.9506 | 3.0036 | 8.0769 | 8.2556 | 8.3364 |
| (0.375, −0.167, 0.25) | 2.8605 | 2.9852 | 2.9989 | 8.0794 | 8.2519 | 8.3146 |
| (0.375, −0.167, 0.5) | 2.8611 | 2.9859 | 2.9963 | 8.0795 | 8.2512 | 8.3144 |
| (0.375, 0.5, 0.5) | 2.8712 | 2.9620 | 2.9977 | 8.0796 | 8.2536 | 8.3342 |
| (0.375, −0.167, 0) | 2.8617 | 2.9828 | 3.0017 | 8.0805 | 8.2499 | 8.3144 |
| (0.375, −0.167, −0.25) | 2.8623 | 2.9829 | 2.9996 | 8.0806 | 8.2492 | 8.3141 |
| (0.375, 0.5, 0.25) | 2.8716 | 2.9622 | 2.9982 | 8.0809 | 8.2538 | 8.3325 |
| (0.375, 0.5, −0.25) | 2.8708 | 2.9619 | 2.9997 | 8.0814 | 8.2540 | 8.3326 |
| (0.375, 0.5, 0) | 2.8711 | 2.9622 | 3.0001 | 8.0826 | 8.2541 | 8.3310 |
| (0.375, −0.333, 0.5) | 2.8914 | 2.9862 | 2.9893 | 8.0831 | 8.2502 | 8.3228 |
| (0.375, −0.333, 0.25) | 2.8914 | 2.9811 | 2.9957 | 8.0835 | 8.2508 | 8.3220 |
| (0.375, −0.333, −0.25) | 2.8910 | 2.9821 | 2.9946 | 8.0842 | 8.2494 | 8.3222 |
| (0.125, −0.167, 0) | 2.9379 | 2.9515 | 3.0392 | 8.1280 | 8.2783 | 8.3093 |
| (0.375, −0.333, 0) | 2.8909 | 2.9797 | 2.9983 | 8.0847 | 8.2500 | 8.3214 |
| (0.125, −0.167, 0.25) | 2.9388 | 2.9553 | 3.0381 | 8.1268 | 8.2821 | 8.3097 |
| (0.125, −0.167, −0.25) | 2.9372 | 2.9500 | 3.0367 | 8.1282 | 8.2798 | 8.3086 |
| (0.125, 0.167, 0) | 2.8953 | 2.9323 | 3.0358 | 8.1220 | 8.2901 | 8.3091 |
| (0.125, −0.167, 0.5) | 2.9380 | 2.9543 | 3.0354 | 8.1270 | 8.2837 | 8.3089 |
| (0.125, 0.167, 0.25) | 2.8964 | 2.9347 | 3.0350 | 8.1200 | 8.2917 | 8.3116 |
| (0.125, 0.167, −0.25) | 2.8996 | 2.9258 | 3.0348 | 8.1209 | 8.2915 | 8.3109 |
| (0.125, 0.167, 0.5) | 2.8998 | 2.9290 | 3.0339 | 8.1189 | 8.2927 | 8.3134 |
| (0.25, 0.167, 0.5) | 2.8482 | 2.9256 | 3.0132 | 8.0996 | 8.2693 | 8.3380 |
| (0.25, 0.167, 0.25) | 2.8427 | 2.9308 | 3.0139 | 8.1007 | 8.2679 | 8.3376 |
| (0.25, 0.167, −0.25) | 2.8465 | 2.9273 | 3.0136 | 8.1021 | 8.2666 | 8.3363 |
| (0.25, 0, 0.25) | 2.8839 | 2.9624 | 3.0141 | 8.1029 | 8.2659 | 8.3213 |
| (0.25, 0, 0.5) | 2.8881 | 2.9591 | 3.0122 | 8.1029 | 8.2668 | 8.3208 |
| (0.25, 0.167, 0) | 2.8413 | 2.9322 | 3.0143 | 8.1033 | 8.2651 | 8.3360 |
| (0.25, 0, 0) | 2.8839 | 2.9603 | 3.0166 | 8.1050 | 8.2625 | 8.3197 |
| (0.25, 0, −0.25) | 2.8881 | 2.9568 | 3.0147 | 8.1050 | 8.2635 | 8.3194 |
| (0.25, 0.333, 0.5) | 2.8289 | 2.9076 | 3.0085 | 8.1061 | 8.2659 | 8.3416 |
| (0.25, 0.333, 0.25) | 2.8239 | 2.9115 | 3.0084 | 8.1079 | 8.2656 | 8.3385 |
| (0.25, 0.333, −0.25) | 2.8292 | 2.9102 | 3.0082 | 8.1082 | 8.2647 | 8.3395 |
| (0.25, 0.333, 0) | 2.8247 | 2.9141 | 3.0080 | 8.1104 | 8.2642 | 8.3365 |
| (0.25, −0.167, 0) | 2.9163 | 2.9694 | 3.0121 | 8.1136 | 8.2567 | 8.3113 |
| (0, 0.333, −0.25) | 2.9281 | 2.9638 | 3.0117 | 8.1374 | 8.2856 | 8.2964 |
| (0, 0.333, 0.5) | 2.9318 | 2.9605 | 3.0112 | 8.1365 | 8.2868 | 8.2965 |
| (0.25, −0.167, 0.25) | 2.9151 | 2.9748 | 3.0080 | 8.1124 | 8.2597 | 8.3119 |
| (0.25, −0.167, 0.5) | 2.9187 | 2.9736 | 3.0047 | 8.1130 | 8.2600 | 8.3111 |
| (0.125, 0.333, 0.25) | 2.8671 | 2.9239 | 3.0098 | 8.1298 | 8.2787 | 8.3132 |
| (0.125, 0.333, 0.5) | 2.8742 | 2.9175 | 3.0096 | 8.1282 | 8.2791 | 8.3163 |
| (0.25, −0.167, −0.25) | 2.9204 | 2.9674 | 3.0093 | 8.1143 | 8.2569 | 8.3106 |
| (0.125, 0.333, 0) | 2.8697 | 2.9229 | 3.0086 | 8.1316 | 8.2767 | 8.3131 |
| (0.125, 0.333, −0.25) | 2.8781 | 2.9155 | 3.0085 | 8.1299 | 8.2777 | 8.3162 |
| (0, 0.333, 0) | 2.9268 | 2.9679 | 3.0080 | 8.1387 | 8.2835 | 8.2956 |
| (0, 0.333, 0.25) | 2.9304 | 2.9650 | 3.0075 | 8.1375 | 8.2849 | 8.2954 |
| (0.25, 0.5, 0.5) | 2.8738 | 2.9337 | 2.9935 | 8.1164 | 8.2549 | 8.3401 |
| (0.25, 0.5, 0.25) | 2.8742 | 2.9325 | 2.9948 | 8.1178 | 8.2552 | 8.3398 |
| (0.25, 0.5, −0.25) | 2.8737 | 2.9358 | 2.9928 | 8.1180 | 8.2536 | 8.3391 |
| (0.25, 0.5, 0) | 2.8738 | 2.9346 | 2.9941 | 8.1193 | 8.2537 | 8.3384 |
| (0.25, −0.333, 0.5) | 2.9264 | 2.9688 | 2.9810 | 8.1201 | 8.2508 | 8.3241 |
| (0.25, −0.333, 0.25) | 2.9260 | 2.9605 | 2.9901 | 8.1202 | 8.2514 | 8.3245 |
| (0.25, −0.333, −0.25) | 2.9270 | 2.9641 | 2.9849 | 8.1210 | 8.2490 | 8.3238 |
| (0.25, −0.333, 0) | 2.9267 | 2.9580 | 2.9921 | 8.1211 | 8.2491 | 8.3241 |
| (0.125, −0.333, 0.25) | 2.9269 | 2.9486 | 3.0002 | 8.1371 | 8.2680 | 8.3112 |
| (0.125, −0.333, 0) | 2.9308 | 2.9450 | 2.9989 | 8.1381 | 8.2648 | 8.3117 |
| (0, 0.5, 0.5) | 2.9211 | 2.9557 | 2.9988 | 8.1422 | 8.2780 | 8.2958 |
| (0.125, −0.333, 0.5) | 2.9264 | 2.9510 | 2.9956 | 8.1369 | 8.2689 | 8.3107 |
| (0, 0.5, 0.25) | 2.9191 | 2.9614 | 2.9947 | 8.1435 | 8.2764 | 8.2954 |
| (0.125, −0.333, −0.25) | 2.9305 | 2.9473 | 2.9942 | 8.1378 | 8.2656 | 8.3113 |
| (0.125, 0.5, 0.25) | 2.8791 | 2.9293 | 2.9919 | 8.1392 | 8.2658 | 8.3148 |
| (0.125, 0.5, 0.5) | 2.8849 | 2.9267 | 2.9901 | 8.1378 | 8.2663 | 8.3156 |
| (0, 0.5, 0) | 2.9172 | 2.9684 | 2.9890 | 8.1446 | 8.2745 | 8.2952 |
| (0.125, 0.5, 0) | 2.8826 | 2.9311 | 2.9883 | 8.1404 | 8.2633 | 8.3158 |
| (0.125, 0.5, −0.25) | 2.8879 | 2.9283 | 2.9864 | 8.1389 | 8.2639 | 8.3166 |

BoltzTraP2 returned 3.0677 eV for the valence band's top and 8.0557 eV for the conduction band's bottom. Their difference is a gap of 4.988 eV, against 4.995 eV in the run that relaxed the cell, which had rVV10 and other settings. A semilocal gap is too narrow, and a hybrid functional widens it by mixing in exact exchange. In separate runs in our DFT code, the dielectric-dependent hybrid of r²SCAN made this state's gap 3.675 eV wider than r²SCAN did, so for transport the two sides were moved that much further apart. That matters only for carriers that heat excites across it, and leaves the masses as they are.

A series can swing between its points, so 40 further k-points beside the edges were calculated and kept out of the fit:

| k | V1 calculated | V1 fitted | C1 calculated | C1 fitted |
| --- | --- | --- | --- | --- |
| (0.004, −0.012, −0.011) | 3.0676 | 3.0676 | 8.1236 | 8.1236 |
| (−0.02, −0.009, 0.028) | 3.0672 | 3.0672 | 8.1235 | 8.1235 |
| (−0.012, 0.032, −0.071) | 3.0670 | 3.0670 | 8.1237 | 8.1237 |
| (−0.051, 0.059, 0.057) | 3.0638 | 3.0637 | 8.1244 | 8.1243 |
| (0.004, −0.012, 0.239) | 3.0669 | 3.0668 | 8.1228 | 8.1229 |
| (−0.02, −0.009, 0.278) | 3.0661 | 3.0661 | 8.1227 | 8.1227 |
| (−0.012, 0.032, 0.179) | 3.0663 | 3.0663 | 8.1235 | 8.1234 |
| (−0.051, 0.059, 0.307) | 3.0621 | 3.0620 | 8.1236 | 8.1236 |
| (0.004, −0.012, 0.489) | 3.0659 | 3.0659 | 8.1221 | 8.1222 |
| (−0.02, −0.009, −0.472) | 3.0654 | 3.0655 | 8.1220 | 8.1221 |
| (−0.012, 0.032, 0.429) | 3.0652 | 3.0652 | 8.1224 | 8.1225 |
| (−0.051, 0.059, −0.443) | 3.0621 | 3.0619 | 8.1227 | 8.1228 |
| (0.129, −0.012, −0.011) | 3.0520 | 3.0521 | 8.1209 | 8.1207 |
| (0.105, −0.009, 0.028) | 3.0574 | 3.0573 | 8.1217 | 8.1216 |
| (0.113, 0.032, −0.071) | 3.0539 | 3.0536 | 8.1210 | 8.1210 |
| (0.074, 0.059, 0.057) | 3.0590 | 3.0587 | 8.1223 | 8.1223 |
| (0.129, −0.012, 0.239) | 3.0507 | 3.0508 | 8.1189 | 8.1189 |
| (0.105, −0.009, 0.278) | 3.0558 | 3.0558 | 8.1200 | 8.1200 |
| (0.113, 0.032, 0.179) | 3.0534 | 3.0532 | 8.1194 | 8.1196 |
| (0.074, 0.059, 0.307) | 3.0574 | 3.0572 | 8.1207 | 8.1208 |
| (−0.496, −0.012, −0.011) | 2.9918 | 2.9918 | 8.0575 | 8.0575 |
| (0.48, −0.009, 0.028) | 2.9921 | 2.9919 | 8.0580 | 8.0580 |
| (0.488, 0.032, −0.071) | 2.9920 | 2.9922 | 8.0576 | 8.0576 |
| (0.449, 0.059, 0.057) | 2.9922 | 2.9917 | 8.0600 | 8.0600 |
| (−0.496, −0.012, 0.239) | 2.9933 | 2.9934 | 8.0567 | 8.0568 |
| (0.48, −0.009, 0.278) | 2.9939 | 2.9931 | 8.0569 | 8.0569 |
| (0.488, 0.032, 0.179) | 2.9926 | 2.9922 | 8.0570 | 8.0571 |
| (0.449, 0.059, 0.307) | 2.9927 | 2.9913 | 8.0584 | 8.0585 |
| (−0.496, −0.012, 0.489) | 2.9943 | 2.9943 | 8.0557 | 8.0557 |
| (0.48, −0.009, −0.472) | 2.9941 | 2.9940 | 8.0563 | 8.0563 |
| (0.488, 0.032, 0.429) | 2.9940 | 2.9937 | 8.0559 | 8.0559 |
| (0.449, 0.059, −0.443) | 2.9926 | 2.9925 | 8.0583 | 8.0583 |
| (−0.496, 0.155, 0.239) | 2.9928 | 2.9930 | 8.0582 | 8.0582 |
| (0.48, 0.158, 0.278) | 2.9933 | 2.9926 | 8.0573 | 8.0574 |
| (0.488, 0.199, 0.179) | 2.9942 | 2.9938 | 8.0587 | 8.0587 |
| (0.449, 0.226, 0.307) | 2.9957 | 2.9951 | 8.0594 | 8.0594 |
| (−0.496, 0.155, 0.489) | 2.9942 | 2.9942 | 8.0571 | 8.0572 |
| (0.48, 0.158, −0.472) | 2.9944 | 2.9942 | 8.0568 | 8.0568 |
| (0.488, 0.199, 0.429) | 2.9942 | 2.9940 | 8.0573 | 8.0573 |
| (0.449, 0.226, −0.443) | 2.9963 | 2.9962 | 8.0590 | 8.0590 |

Over all the bands, weighted by how near each level is to its edge, the root mean square miss is 1.0 meV. The series doesn't overshoot the calculated edges.

### Valleys and band edges

A valley is a minimum of a band's distance from the gap. Minima with a barrier of under 15 meV between them count as one valley, which is placed at a point of symmetry if it holds one, and its depth is that of its lowest point. These lie within 0.3 eV of their edge. Copies are those that symmetry makes, less any that are joined in that way, and more copies or bands hold more carriers at the same energy.

| Carriers | k | Depth (eV) | Copies | Bands |
| --- | --- | --- | --- | --- |
| holes | (0, 0, 0) | 0.000 | 1 | 1 |
| holes | (0.5, 0, 0) | 0.080 | 1 | 1 |
| holes | (0, 0, 0) | 0.093 | 1 | 1 |
| holes | (0, 0, 0.5) | 0.122 | 1 | 2 |
| holes | (0, 0.5, 0.5) | 0.226 | 1 | 1 |
| holes | (0, 0.5, 0) | 0.262 | 1 | 1 |
| electrons | (0.5, 0, 0.5) | 0.000 | 1 | 1 |
| electrons | (0.5, 0, 0) | 0.191 | 1 | 1 |
| electrons | (0, 0.5, 0) | 0.239 | 1 | 1 |
| electrons | (0, 0, 0.5) | 0.278 | 1 | 1 |

The highest valence band is 0.09 eV wide among the calculated points, and the lowest conduction band 0.09 eV.

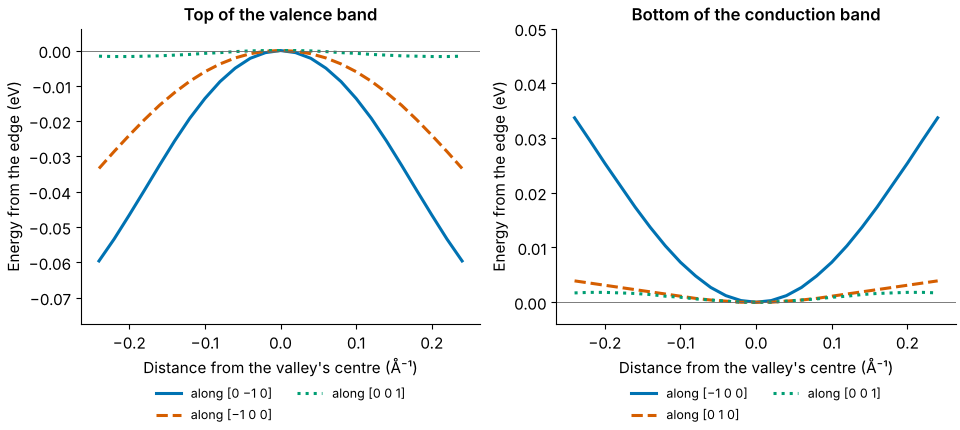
The interpolated bands of Ca3Sc2P4O16 (F2) near each edge, in r²SCAN, along the three principal axes of that side's conductivity. Thick lines are the band at the edge, and thin ones any of the next three that come into view. The two panels have their own scales.

The band at the holes' edge, in eV from that edge, through k = (0, 0, 0):

| Distance (Å⁻¹) | Along [0 −1 0] | Along [−1 0 0] | Along [0 0 1] |
| --- | --- | --- | --- |
| −0.24 | −0.0596 | −0.0334 | −0.0016 |
| −0.22 | −0.0534 | −0.0286 | −0.0017 |
| −0.20 | −0.0466 | −0.0240 | −0.0017 |
| −0.18 | −0.0396 | −0.0196 | −0.0016 |
| −0.16 | −0.0325 | −0.0155 | −0.0015 |
| −0.14 | −0.0256 | −0.0119 | −0.0013 |
| −0.12 | −0.0192 | −0.0087 | −0.0011 |
| −0.10 | −0.0136 | −0.0060 | −0.0008 |
| −0.08 | −0.0088 | −0.0038 | −0.0006 |
| −0.06 | −0.0050 | −0.0021 | −0.0003 |
| −0.04 | −0.0022 | −0.0009 | −0.0001 |
| −0.02 | −0.0006 | −0.0002 | 0.0000 |
| 0.00 | 0.0000 | 0.0000 | 0.0000 |
| 0.02 | −0.0006 | −0.0002 | 0.0000 |
| 0.04 | −0.0022 | −0.0009 | −0.0001 |
| 0.06 | −0.0050 | −0.0021 | −0.0003 |
| 0.08 | −0.0088 | −0.0038 | −0.0006 |
| 0.10 | −0.0136 | −0.0060 | −0.0008 |
| 0.12 | −0.0192 | −0.0087 | −0.0011 |
| 0.14 | −0.0256 | −0.0119 | −0.0013 |
| 0.16 | −0.0325 | −0.0155 | −0.0015 |
| 0.18 | −0.0396 | −0.0196 | −0.0016 |
| 0.20 | −0.0466 | −0.0240 | −0.0017 |
| 0.22 | −0.0534 | −0.0286 | −0.0017 |
| 0.24 | −0.0596 | −0.0334 | −0.0016 |

Its rise is its mean move away from the gap at ±0.04 Å⁻¹, and a parabola has m/mₑ = 3.81 eV Å² × k² over that rise. These masses are the fitted series' at this one point, and the next section's average over all the warm carriers. A rise that is smaller than the fit's miss of 1.0 meV gives only a rough one.

| Along | Rise (meV) | Mass (mₑ) |
| --- | --- | --- |
| [0 −1 0] | 2.20 | 2.8 |
| [−1 0 0] | 0.90 | 6.8 |
| [0 0 1] | 0.10 | flat |

The band at the electrons' edge, in eV from that edge, through k = (0.5, 0, 0.5):

| Distance (Å⁻¹) | Along [−1 0 0] | Along [0 1 0] | Along [0 0 1] |
| --- | --- | --- | --- |
| −0.24 | 0.0337 | 0.0039 | 0.0017 |
| −0.22 | 0.0296 | 0.0035 | 0.0018 |
| −0.20 | 0.0254 | 0.0031 | 0.0018 |
| −0.18 | 0.0214 | 0.0027 | 0.0017 |
| −0.16 | 0.0174 | 0.0023 | 0.0016 |
| −0.14 | 0.0137 | 0.0019 | 0.0014 |
| −0.12 | 0.0103 | 0.0015 | 0.0011 |
| −0.10 | 0.0073 | 0.0011 | 0.0009 |
| −0.08 | 0.0048 | 0.0007 | 0.0006 |
| −0.06 | 0.0027 | 0.0004 | 0.0004 |
| −0.04 | 0.0012 | 0.0002 | 0.0002 |
| −0.02 | 0.0003 | 0.0000 | 0.0000 |
| 0.00 | 0.0000 | 0.0000 | 0.0000 |
| 0.02 | 0.0003 | 0.0000 | 0.0000 |
| 0.04 | 0.0012 | 0.0002 | 0.0002 |
| 0.06 | 0.0027 | 0.0004 | 0.0004 |
| 0.08 | 0.0048 | 0.0007 | 0.0006 |
| 0.10 | 0.0073 | 0.0011 | 0.0009 |
| 0.12 | 0.0103 | 0.0015 | 0.0011 |
| 0.14 | 0.0137 | 0.0019 | 0.0014 |
| 0.16 | 0.0174 | 0.0023 | 0.0016 |
| 0.18 | 0.0214 | 0.0027 | 0.0017 |
| 0.20 | 0.0254 | 0.0031 | 0.0018 |
| 0.22 | 0.0296 | 0.0035 | 0.0018 |
| 0.24 | 0.0337 | 0.0039 | 0.0017 |

Its rises and masses are found in the same way.

| Along | Rise (meV) | Mass (mₑ) |
| --- | --- | --- |
| [−1 0 0] | 1.20 | 5.1 |
| [0 1 0] | 0.20 | flat |
| [0 0 1] | 0.20 | flat |

### Effective masses

The mass that counts for conduction averages over every valley and band that the carriers occupy. With one time τ between collisions, σ = ne²τ/m, so the calculated σ/τ and n give the tensor 1/m without any knowledge of τ.

For holes at 300 K, BoltzTraP2 returned these densities and conductivities, with σ/τ in 10¹⁶ S/(m s):

| Fermi level into the band (eV) | Holes per cm³ | xx | xy | xz | yy | yz | zz |
| --- | --- | --- | --- | --- | --- | --- | --- |
| −0.280 | 1.05×10¹⁶ | 0.0020 | 0.0000 | 0.0000 | 0.0038 | 0.0000 | 0.0001 |
| −0.260 | 2.28×10¹⁶ | 0.0043 | 0.0000 | 0.0000 | 0.0083 | 0.0001 | 0.0001 |
| −0.240 | 4.95×10¹⁶ | 0.0094 | 0.0001 | 0.0000 | 0.0180 | 0.0001 | 0.0003 |
| −0.220 | 1.07×10¹⁷ | 0.0204 | 0.0002 | 0.0000 | 0.0390 | 0.0003 | 0.0007 |
| −0.200 | 2.32×10¹⁷ | 0.0441 | 0.0005 | 0.0001 | 0.0846 | 0.0006 | 0.0015 |
| −0.180 | 5.04×10¹⁷ | 0.0956 | 0.0010 | 0.0002 | 0.1832 | 0.0012 | 0.0032 |
| −0.160 | 1.09×10¹⁸ | 0.2071 | 0.0021 | 0.0005 | 0.3969 | 0.0027 | 0.0069 |
| −0.140 | 2.36×10¹⁸ | 0.4482 | 0.0045 | 0.0011 | 0.8590 | 0.0059 | 0.0149 |
| −0.120 | 5.12×10¹⁸ | 0.9687 | 0.0094 | 0.0023 | 1.8558 | 0.0127 | 0.0322 |
| −0.100 | 1.11×10¹⁹ | 2.0863 | 0.0186 | 0.0051 | 3.9945 | 0.0274 | 0.0695 |
| −0.080 | 2.38×10¹⁹ | 4.4604 | 0.0317 | 0.0109 | 8.5290 | 0.0587 | 0.1494 |
| −0.060 | 5.07×10¹⁹ | 9.3921 | 0.0318 | 0.0235 | 17.9095 | 0.1245 | 0.3187 |

Between those rows, the 1.0×10¹⁷ holes per cm³ of a net doping of 10¹⁷ have this σ/τ, in the same unit:

```
    0.018980     0.000198     0.000046
    0.000198     0.036380     0.000248
    0.000046     0.000248     0.000629
```

Dividing by ne²/mₑ = 0.2818, also in that unit, gives 1/m in 1/mₑ:

```
    0.06736     0.00070     0.00016
    0.00070     0.12910     0.00088
    0.00016     0.00088     0.00223
```

Its principal masses are 7.7 along [0 1 0], 15 along [1 0 0] and over 30 along [0 0 1]. The conductivity mass of grains side by side is their harmonic mean, 15.1 mₑ. The Fermi level lies 0.222 eV from the edge, inside the gap, where one parabolic band of free electrons would hold 4.71×10¹⁵ per cm³. The density-of-states mass is therefore (1.00×10¹⁷/4.71×10¹⁵)^(2/3) = 7.66 mₑ.

With four different tenths of the k-points left out of the fit, though never the two at the edges, the conductivity mass is 15.12, 15.15, 15.17 and 15.13. Its largest change, 0.067 mₑ, is taken as the error from the sampling.

For electrons at 300 K, BoltzTraP2 returned these densities and conductivities, with σ/τ in 10¹⁶ S/(m s):

| Fermi level into the band (eV) | Electrons per cm³ | xx | xy | xz | yy | yz | zz |
| --- | --- | --- | --- | --- | --- | --- | --- |
| −0.290 | 1.15×10¹⁶ | 0.0033 | 0.0000 | 0.0000 | 0.0002 | 0.0000 | 0.0000 |
| −0.270 | 2.49×10¹⁶ | 0.0072 | 0.0000 | 0.0000 | 0.0005 | 0.0000 | 0.0001 |
| −0.250 | 5.40×10¹⁶ | 0.0157 | 0.0001 | 0.0000 | 0.0011 | 0.0000 | 0.0002 |
| −0.230 | 1.17×10¹⁷ | 0.0341 | 0.0002 | −0.0001 | 0.0025 | 0.0000 | 0.0003 |
| −0.210 | 2.54×10¹⁷ | 0.0738 | 0.0004 | −0.0002 | 0.0054 | 0.0000 | 0.0007 |
| −0.190 | 5.50×10¹⁷ | 0.1600 | 0.0008 | −0.0003 | 0.0116 | 0.0000 | 0.0015 |
| −0.170 | 1.19×10¹⁸ | 0.3465 | 0.0017 | −0.0007 | 0.0252 | 0.0001 | 0.0033 |
| −0.150 | 2.58×10¹⁸ | 0.7501 | 0.0036 | −0.0015 | 0.0545 | 0.0002 | 0.0072 |
| −0.130 | 5.58×10¹⁸ | 1.6213 | 0.0078 | −0.0033 | 0.1179 | 0.0004 | 0.0155 |
| −0.110 | 1.21×10¹⁹ | 3.4923 | 0.0165 | −0.0071 | 0.2545 | 0.0009 | 0.0333 |
| −0.090 | 2.59×10¹⁹ | 7.4683 | 0.0336 | −0.0152 | 0.5461 | 0.0020 | 0.0711 |
| −0.070 | 5.51×10¹⁹ | 15.7296 | 0.0640 | −0.0317 | 1.1587 | 0.0041 | 0.1488 |

Between those rows, the 1.0×10¹⁷ electrons per cm³ of a net doping of 10¹⁷ have this σ/τ, in the same unit:

```
    0.029083     0.000142    -0.000059
    0.000142     0.002113     0.000008
   -0.000059     0.000008     0.000278
```

Dividing by ne²/mₑ = 0.2818, also in that unit, gives 1/m in 1/mₑ:

```
    0.10321     0.00050    -0.00021
    0.00050     0.00750     0.00003
   -0.00021     0.00003     0.00099
```

Its principal masses are 9.7 along [1 0 0], over 30 along [0 1 0] and over 30 along [0 0 1]. The conductivity mass of grains side by side is their harmonic mean, 26.9 mₑ. The Fermi level lies 0.234 eV from the edge, inside the gap, where one parabolic band of free electrons would hold 2.93×10¹⁵ per cm³. The density-of-states mass is therefore (1.00×10¹⁷/2.93×10¹⁵)^(2/3) = 10.5 mₑ.

With four different tenths of the k-points left out of the fit, though never the two at the edges, the conductivity mass is 26.86, 26.87, 26.86 and 26.88. Its largest change, 0.022 mₑ, is taken as the error from the sampling. BoltzTraP2's four fits and sums, for both carriers, took 35 s on 4 CPUs (Intel Xeon @ 2.80GHz).

Hotter carriers reach further from the edge, where a band is no longer a parabola and other valleys begin:

| Carriers | T (K) | Lightest | Middle | Heaviest | Conductivity mass | Density-of-states mass |
| --- | --- | --- | --- | --- | --- | --- |
| holes | 300 | 7.75 | 14.8 | over 30 | 15.1 | 7.66 |
| holes | 600 | 16.8 | 21.1 | over 30 | 27.6 | 8.19 |
| holes | 900 | 19.8 | 26.9 | over 30 | over 30 | 7.92 |
| electrons | 300 | 9.69 | over 30 | over 30 | 26.9 | 10.5 |
| electrons | 600 | 19.2 | over 30 | over 30 | over 30 | 7.75 |
| electrons | 900 | over 30 | over 30 | over 30 | over 30 | 6.64 |

### The undoped crystal

A band holds carriers as N = 2(m kT/2πħ²)^(3/2) levels at its edge would, with m the density-of-states mass above. Heat then excites nᵢ = √(N_c N_v) exp(−E_g/2kT) of each kind. The gap is 4.988 + 3.675 = 8.663 eV, with the correction from the dielectric-dependent hybrid of r²SCAN, and is kept at its value for atoms at rest. Hybrids differ in how much exact exchange they mix in, and so in the gap. In the calculation of this polymorph's optics, HSE06 widens it by 6.497 − 4.994 = 1.503 eV. That would multiply nᵢ at 300 K by exp((3.675 − 1.503) eV/2kT), which is about 1.8×10¹⁸, and shows how uncertain nᵢ is.

| T (K) | N_c (per cm³) | N_v (per cm³) | E_g/2kT | nᵢ (per cm³) | Fermi level above the valence top (eV) |
| --- | --- | --- | --- | --- | --- |
| 300 | 8.56×10²⁰ | 5.32×10²⁰ | 167.55 | 1.16×10⁻⁵² | 4.325 |
| 600 | 1.53×10²¹ | 1.66×10²¹ | 83.78 | 6.60×10⁻¹⁶ | 4.334 |
| 900 | 2.23×10²¹ | 2.91×10²¹ | 55.85 | 0.00141 | 4.342 |

### Limits

A mass's error bar is its largest change when a tenth of the k-points is left out of the fit. That covers the sampling alone, and not the functional or the model. Two of the holes' bands meet within 0.1 eV of the edge. The series rounds such a crossing, which can move the mass by more than its error bar. No Boltzmann mobility is given for holes. The holes' conductivity mass is over 3 electron masses, so they would go only about an atomic spacing between collisions, and band transport doesn't describe them. No Boltzmann mobility is given for electrons. The electrons' conductivity mass is over 3 electron masses, so they would go only about an atomic spacing between collisions, and band transport doesn't describe them. Whether the crystal can be doped is a question for its defects.
